# Simulated properties of KRb3Ca6Au2F18, polymorph S20

The nominal charges in KRb3Ca6Au2F18 are K +1, Rb +1, Ca +2, Au +1 and F -1. A structure search gave the polymorphs and their orderings their names. “The learned potential” is the interatomic potential of that search. Our DFT code, like VASP, is a plane-wave DFT code. These logs supplement a report on the compound, whose other calculations supply the inputs that aren't derived here.

S20, an ordered state, as relaxed in r²SCAN+rVV10 with no U, in fractional coordinates:
Pm; a 12.064, b 3.532, c 22.700, α 90.0, β 92.1, γ 90.0
K 1a 0.245 0.000 0.140
K 1a 0.214 0.000 0.805
Rb 1a 0.988 0.000 0.057
Rb 1a 0.989 0.000 0.400
Rb 1a 0.478 0.000 0.384
Rb 1a 0.474 0.000 0.556
Rb 1a 0.972 0.000 0.889
Rb 1a 0.468 0.000 0.892
Ca 1a 0.243 0.000 0.288
Ca 1b 0.990 0.500 0.225
Ca 1b 0.516 0.500 0.218
Ca 1a 0.748 0.000 0.143
Ca 1b 0.717 0.500 0.478
Ca 1a 0.741 0.000 0.311
Ca 1a 0.220 0.000 0.655
Ca 1b 0.959 0.500 0.730
Ca 1b 0.473 0.500 0.724
Ca 1a 0.726 0.000 0.644
Ca 1b 0.731 0.500 0.977
Ca 1a 0.712 0.000 0.810
Au 1b 0.220 0.500 0.498
Au 1b 0.462 0.500 0.053
Au 1b 0.000 0.500 0.553
Au 1b 0.236 0.500 0.978
F 1b 0.537 0.500 0.470
F 1b 0.903 0.500 0.478
F 1b 0.611 0.500 0.314
F 1b 0.865 0.500 0.133
F 1a 0.045 0.000 0.170
F 1b 0.853 0.500 0.329
F 1a 0.742 0.000 0.041
F 1b 0.399 0.500 0.134
F 1a 0.059 0.000 0.290
F 1b 0.329 0.500 0.332
F 1a 0.633 0.000 0.225
F 1b 0.198 0.500 0.228
F 1a 0.406 0.000 0.238
F 1b 0.174 0.500 0.059
F 1b 0.162 0.500 0.415
F 1a 0.852 0.000 0.231
F 1a 0.722 0.000 0.413
F 1b 0.631 0.500 0.138
F 1b 0.541 0.500 0.976
F 1b 0.911 0.500 0.974
F 1b 0.594 0.500 0.820
F 1b 0.844 0.500 0.643
F 1b 0.092 0.500 0.628
F 1b 0.828 0.500 0.826
F 1a 0.718 0.000 0.540
F 1a 0.407 0.000 0.663
F 1a 0.069 0.000 0.714
F 1b 0.061 0.500 0.815
F 1a 0.613 0.000 0.723
F 1b 0.264 0.500 0.714
F 1a 0.416 0.000 0.780
F 1b 0.287 0.500 0.581
F 1b 0.287 0.500 0.895
F 1a 0.837 0.000 0.734
F 1a 0.714 0.000 0.914
F 1b 0.607 0.500 0.627
K has 8 F at 2.51–2.90 Å; Rb has 7 or 8 F at 2.59–3.19 Å (uncounted ones from 3.24); Ca has 6 to 8 F at 2.18–2.59 Å; Au has 2 F at 1.98–2.03 Å.
By those neighbours, the K polyhedra share faces with one another and form chains; the Rb polyhedra share corners, edges and faces with one another and form chains; the Ca polyhedra share corners, edges and faces with one another and form a three-dimensional network; no two Au share an anion. All the bonds between cations and anions together form a three-dimensional network.

A calculation below may use another cell or other axes, or relax the structure again.

## Charges and bonding of KRb3Ca6Au2F18 in polymorph S20

It is one ordered structure, in space group Pm.

Bader's analysis divides space at the surfaces across which the electron density has no gradient, so that each nucleus has a basin. The basins were found in the density of all electrons, rebuilt from the projector-augmented waves, with the weights of Yu and Trinkle in critic2. The smooth valence density was then added up in them, since a grid can't resolve the cusps at the nuclei.

The cell has 60 atoms, and these vectors in Å, which fix the axes x, y and z and all fractional coordinates: a₁ = (0.0000, -3.5322, 0.0000); a₂ = (-12.0635, 0.0000, -0.0072); a₃ = (0.8612, 0.0000, -22.6836). The density is that of r²SCAN+rVV10 in VASP at 600 eV, on a 5×2×1 mesh of k-points, and is tabulated on a grid of 54×180×360 points.

```
       N       E                     dE             d eps       ncg     rms          rms(c)
DAV:   1    -0.757885745793E+03   -0.75789E+03   -0.28463E+01  6656   0.540E+01    0.851E+01
DAV:   2    -0.755634364087E+03    0.22514E+01   -0.92052E+00  6976   0.184E+01    0.524E+01
DAV:   3    -0.755673989581E+03   -0.39625E-01   -0.39986E+00  7264   0.118E+01    0.809E+00
DAV:   4    -0.755477074682E+03    0.19691E+00   -0.12058E+00  7112   0.810E+00    0.484E+00
DAV:   5    -0.755486089692E+03   -0.90150E-02   -0.19665E-01  7048   0.169E+00    0.215E+00
DAV:   6    -0.755484702203E+03    0.13875E-02   -0.33725E-02  7464   0.983E-01    0.263E+00
DAV:   7    -0.755480780018E+03    0.39222E-02   -0.11121E-02  7008   0.847E-01    0.177E+00
DAV:   8    -0.755482367338E+03   -0.15873E-02   -0.66041E-03  7112   0.554E-01    0.947E-01
DAV:   9    -0.755481762414E+03    0.60492E-03   -0.19584E-03  7304   0.317E-01    0.110E+00
DAV:  10    -0.755481185353E+03    0.57706E-03   -0.12243E-03  7376   0.264E-01    0.587E-01
DAV:  11    -0.755480838918E+03    0.34643E-03   -0.92237E-04  7168   0.269E-01    0.831E-02
DAV:  12    -0.755480868224E+03   -0.29306E-04   -0.96822E-04  7296   0.129E-01    0.800E-02
DAV:  13    -0.755480878211E+03   -0.99874E-05   -0.13977E-04  4912   0.724E-02
   1 F= -.75548088E+03 E0= -.75548088E+03  d E =-.233568E-88
```

This is critic2's table, with the atoms in order of atomic number. Volumes are in bohr³, each of 0.14818 Å³. The last column has the valence electrons in each basin, and the columns cp, ncp and mult, which label the sites, aren't used. Nor are Pop and Lap, the sums of the whole density and its Laplacian, which the cusps spoil.

```
* Integrated atomic properties
# Integrable properties 1 to 4
# Id   cp   ncp   Name  Z   mult     Volume            Pop             Lap          electrons
  1    1    1      F    9   --   1.09046376E+02  9.84998750E+00  1.12527025E+00  7.85597278E+00
  2    2    2      F    9   --   9.52763992E+01  9.72543030E+00  9.30534383E-01  7.71704041E+00
  3    3    3      F    9   --   1.04039311E+02  1.01967914E+01 -4.37865418E-01  7.85381858E+00
  4    4    4      F    9   --   9.90561858E+01  9.96741095E+00  3.09478630E-01  7.84701991E+00
  5    5    5      F    9   --   9.74879148E+01  9.98018108E+00  1.64168169E+00  7.84323273E+00
  6    6    6      F    9   --   1.05186569E+02  9.81930133E+00 -1.08654960E-01  7.84640668E+00
  7    7    7      F    9   --   1.09362575E+02  9.84070563E+00  1.46340248E+00  7.84623870E+00
  8    8    8      F    9   --   9.44785670E+01  9.80154282E+00  4.10921803E+00  7.70906717E+00
  9    9    9      F    9   --   1.07094440E+02  9.81739479E+00  1.51141889E+00  7.84766457E+00
  10   10   10     F    9   --   1.10618932E+02  9.89075958E+00  1.14811999E+00  7.84680372E+00
  11   11   11     F    9   --   9.02836549E+01  1.02420713E+01  8.89011266E-02  7.83673498E+00
  12   12   12     F    9   --   9.68792647E+01  9.86940029E+00  2.35883562E-01  7.84265449E+00
  13   13   13     F    9   --   1.02220868E+02  9.89674132E+00 -7.48141206E-02  7.84056118E+00
  14   14   14     F    9   --   9.88556933E+01  9.75675272E+00  3.53160335E-01  7.70034929E+00
  15   15   15     F    9   --   1.14954938E+02  9.76206171E+00  2.78781907E-01  7.67982481E+00
  16   16   16     F    9   --   9.60065534E+01  9.84969567E+00 -8.17384818E-02  7.84407465E+00
  17   17   17     F    9   --   1.06949533E+02  9.88551489E+00  5.49789629E-01  7.84920755E+00
  18   18   18     F    9   --   1.01295732E+02  9.83041367E+00  1.09898405E+00  7.83400471E+00
  19   19   19     F    9   --   9.65190963E+01  9.67392656E+00  4.92443364E-02  7.71710076E+00
  20   20   20     F    9   --   1.07078636E+02  9.97680251E+00 -3.46938818E-01  7.85448674E+00
  21   21   21     F    9   --   9.93177908E+01  9.92418665E+00  8.32368607E-02  7.84792032E+00
  22   22   22     F    9   --   1.07492030E+02  9.86590288E+00 -5.33921585E-01  7.83981485E+00
  23   23   23     F    9   --   8.78571065E+01  9.72129386E+00 -2.35555803E+00  7.70581525E+00
  24   24   24     F    9   --   9.91395695E+01  9.90391389E+00 -3.32148235E-02  7.84842126E+00
  25   25   25     F    9   --   1.08846858E+02  9.83348516E+00 -3.99075012E-01  7.84465802E+00
  26   26   26     F    9   --   9.24100614E+01  9.83023156E+00 -2.03348326E-02  7.84017775E+00
  27   27   27     F    9   --   9.39844919E+01  9.82841278E+00  5.30747431E-02  7.83136465E+00
  28   28   28     F    9   --   1.02472538E+02  9.93738280E+00  1.56537393E+00  7.85192108E+00
  29   29   29     F    9   --   9.57920295E+01  9.82403966E+00  5.12028847E-03  7.84204818E+00
  30   30   30     F    9   --   9.46048454E+01  9.82825903E+00  3.20154736E-01  7.83500585E+00
  31   31   31     F    9   --   9.92474544E+01  1.00043770E+01  5.17488169E-01  7.84563535E+00
  32   32   32     F    9   --   9.25157364E+01  9.73183759E+00  4.01960506E-01  7.71276387E+00
  33   33   33     F    9   --   1.05346152E+02  9.65685414E+00  2.98568050E-01  7.69275034E+00
  34   34   34     F    9   --   9.55872875E+01  9.86616348E+00  1.76174251E-01  7.84408319E+00
  35   35   35     F    9   --   1.04529305E+02  9.83166974E+00 -1.44019192E-01  7.84583469E+00
  36   36   36     F    9   --   1.02744262E+02  9.85002728E+00 -1.18543914E-01  7.85136029E+00
  37   37   37     K    19  --   1.17335288E+02  1.93252560E+01 -3.57303107E-01  8.11739335E+00
  38   38   38     K    19  --   1.20292468E+02  1.78175634E+01  7.58461072E-02  8.12075815E+00
  39   39   39     Ca   20  --   8.27073746E+01  1.80355573E+01 -1.44527199E-01  8.33096209E+00
  40   40   40     Ca   20  --   7.88872964E+01  2.03634302E+01  5.51043337E-02  8.30535953E+00
  41   41   41     Ca   20  --   7.83499072E+01  1.87828837E+01 -6.12700613E+00  8.31974085E+00
  42   42   42     Ca   20  --   7.66455328E+01  1.78556293E+01  2.88512260E-02  8.32962880E+00
  43   43   43     Ca   20  --   7.98234547E+01  2.03345767E+01 -1.32223419E+00  8.32803222E+00
  44   44   44     Ca   20  --   7.72525619E+01  1.81526247E+01  6.66698079E-02  8.33127140E+00
  45   45   45     Ca   20  --   7.84254470E+01  1.83257487E+01 -7.60967146E-02  8.31731841E+00
  46   46   46     Ca   20  --   7.83237914E+01  1.84886325E+01  1.17030824E+00  8.31879370E+00
  47   47   47     Ca   20  --   7.83948307E+01  1.89673862E+01 -7.36104300E-03  8.30409916E+00
  48   48   48     Ca   20  --   7.81097576E+01  1.85110048E+01  5.38303313E-02  8.32615688E+00
  49   49   49     Ca   20  --   8.00634019E+01  1.81357528E+01  1.47030820E+00  8.32713864E+00
  50   50   50     Ca   20  --   7.63448314E+01  1.83466120E+01  5.89006134E-02  8.33477817E+00
  51   51   51     Rb   37  --   1.54946296E+02  3.49767752E+01  7.43206771E-01  8.11233042E+00
  52   52   52     Rb   37  --   1.54401187E+02  7.59409655E+01  2.34840670E-01  8.10494282E+00
  53   53   53     Rb   37  --   1.65933155E+02  5.10974516E+01 -2.26571431E+00  8.11119746E+00
  54   54   54     Rb   37  --   1.54733231E+02  3.79190006E+01 -4.81546051E-01  8.11700903E+00
  55   55   55     Rb   37  --   1.64258453E+02  5.91317829E+01 -1.37163995E+00  8.11898424E+00
  56   56   56     Rb   37  --   1.52963017E+02  3.76533943E+01 -9.96862453E-01  8.10694170E+00
  57   57   57     Au   79  --   1.99655801E+02  7.66487713E+01 -6.74733322E-02  1.85218467E+01
  58   58   58     Au   79  --   1.85665907E+02  1.55433865E+02 -1.86395544E+00  1.84438461E+01
  59   59   59     Au   79  --   1.81964320E+02  1.47552657E+02 -1.42961003E+00  1.84451659E+01
  60   60   60     Au   79  --   2.02852396E+02  7.73553396E+01 -1.10687801E+00  1.85144884E+01
------------------------------------------------------------------------------------------------
  Sum                            6.52290846E+03  1.37022358E+03 -9.66466907E-11  5.20000023E+02
```

critic2 took 11.0 s, reading the grids included, with 16 threads (AMD EPYC).

The basins hold 520.000 of the cell's 520 valence electrons, and fill 966.60 of its 966.60 Å³. An atom's charge is the valence count that the calculation gives it, less the electrons N in its basin. Its radius is that of a sphere of the basin's volume.

| Site | Atoms | Fractional position | Valence | N | Charge (e) | Volume (Å³) | Radius (Å) |
| --- | --- | --- | --- | --- | --- | --- | --- |
| K1 | 1 | 0.000 0.245 0.140 | 9 | 8.117 | +0.883 | 17.39 | 1.61 |
| K2 | 1 | 0.000 0.214 0.805 | 9 | 8.121 | +0.879 | 17.83 | 1.62 |
| Rb1 | 1 | 0.000 0.988 0.057 | 9 | 8.112 | +0.888 | 22.96 | 1.76 |
| Rb2 | 1 | 0.000 0.989 0.400 | 9 | 8.105 | +0.895 | 22.88 | 1.76 |
| Rb3 | 1 | 0.000 0.478 0.384 | 9 | 8.111 | +0.889 | 24.59 | 1.80 |
| Rb4 | 1 | 0.000 0.474 0.556 | 9 | 8.117 | +0.883 | 22.93 | 1.76 |
| Rb5 | 1 | 0.000 0.972 0.889 | 9 | 8.119 | +0.881 | 24.34 | 1.80 |
| Rb6 | 1 | 0.000 0.468 0.892 | 9 | 8.107 | +0.893 | 22.67 | 1.76 |
| Ca1 | 1 | 0.000 0.243 0.288 | 10 | 8.331 | +1.669 | 12.26 | 1.43 |
| Ca2 | 1 | 0.500 0.990 0.225 | 10 | 8.305 | +1.695 | 11.69 | 1.41 |
| Ca3 | 1 | 0.500 0.516 0.218 | 10 | 8.320 | +1.680 | 11.61 | 1.40 |
| Ca4 | 1 | 0.000 0.748 0.143 | 10 | 8.330 | +1.670 | 11.36 | 1.39 |
| Ca5 | 1 | 0.500 0.717 0.478 | 10 | 8.328 | +1.672 | 11.83 | 1.41 |
| Ca6 | 1 | 0.000 0.741 0.311 | 10 | 8.331 | +1.669 | 11.45 | 1.40 |
| Ca7 | 1 | 0.000 0.220 0.655 | 10 | 8.317 | +1.683 | 11.62 | 1.41 |
| Ca8 | 1 | 0.500 0.959 0.730 | 10 | 8.319 | +1.681 | 11.61 | 1.40 |
| Ca9 | 1 | 0.500 0.473 0.724 | 10 | 8.304 | +1.696 | 11.62 | 1.40 |
| Ca10 | 1 | 0.000 0.726 0.644 | 10 | 8.326 | +1.674 | 11.57 | 1.40 |
| Ca11 | 1 | 0.500 0.731 0.977 | 10 | 8.327 | +1.673 | 11.86 | 1.41 |
| Ca12 | 1 | 0.000 0.712 0.810 | 10 | 8.335 | +1.665 | 11.31 | 1.39 |
| Au1 | 1 | 0.500 0.220 0.498 | 19 | 18.522 | +0.478 | 29.59 | 1.92 |
| Au2 | 1 | 0.500 0.462 0.053 | 19 | 18.444 | +0.556 | 27.51 | 1.87 |
| Au3 | 1 | 0.500 0.000 0.553 | 19 | 18.445 | +0.555 | 26.96 | 1.86 |
| Au4 | 1 | 0.500 0.236 0.978 | 19 | 18.515 | +0.485 | 30.06 | 1.93 |
| F1 | 1 | 0.500 0.537 0.470 | 7 | 7.856 | -0.856 | 16.16 | 1.57 |
| F2 | 1 | 0.500 0.903 0.478 | 7 | 7.717 | -0.717 | 14.12 | 1.50 |
| F3 | 1 | 0.500 0.611 0.314 | 7 | 7.854 | -0.854 | 15.42 | 1.54 |
| F4 | 1 | 0.500 0.865 0.133 | 7 | 7.847 | -0.847 | 14.68 | 1.52 |
| F5 | 1 | 0.000 0.045 0.170 | 7 | 7.843 | -0.843 | 14.45 | 1.51 |
| F6 | 1 | 0.500 0.853 0.329 | 7 | 7.846 | -0.846 | 15.59 | 1.55 |
| F7 | 1 | 0.000 0.742 0.041 | 7 | 7.846 | -0.846 | 16.21 | 1.57 |
| F8 | 1 | 0.500 0.399 0.134 | 7 | 7.709 | -0.709 | 14.00 | 1.50 |
| F9 | 1 | 0.000 0.059 0.290 | 7 | 7.848 | -0.848 | 15.87 | 1.56 |
| F10 | 1 | 0.500 0.329 0.332 | 7 | 7.847 | -0.847 | 16.39 | 1.58 |
| F11 | 1 | 0.000 0.633 0.225 | 7 | 7.837 | -0.837 | 13.38 | 1.47 |
| F12 | 1 | 0.500 0.198 0.228 | 7 | 7.843 | -0.843 | 14.36 | 1.51 |
| F13 | 1 | 0.000 0.406 0.238 | 7 | 7.841 | -0.841 | 15.15 | 1.53 |
| F14 | 1 | 0.500 0.174 0.059 | 7 | 7.700 | -0.700 | 14.65 | 1.52 |
| F15 | 1 | 0.500 0.162 0.415 | 7 | 7.680 | -0.680 | 17.03 | 1.60 |
| F16 | 1 | 0.000 0.852 0.231 | 7 | 7.844 | -0.844 | 14.23 | 1.50 |
| F17 | 1 | 0.000 0.722 0.413 | 7 | 7.849 | -0.849 | 15.85 | 1.56 |
| F18 | 1 | 0.500 0.631 0.138 | 7 | 7.834 | -0.834 | 15.01 | 1.53 |
| F19 | 1 | 0.500 0.541 0.976 | 7 | 7.717 | -0.717 | 14.30 | 1.51 |
| F20 | 1 | 0.500 0.911 0.974 | 7 | 7.854 | -0.854 | 15.87 | 1.56 |
| F21 | 1 | 0.500 0.594 0.820 | 7 | 7.848 | -0.848 | 14.72 | 1.52 |
| F22 | 1 | 0.500 0.844 0.643 | 7 | 7.840 | -0.840 | 15.93 | 1.56 |
| F23 | 1 | 0.500 0.092 0.628 | 7 | 7.706 | -0.706 | 13.02 | 1.46 |
| F24 | 1 | 0.500 0.828 0.826 | 7 | 7.848 | -0.848 | 14.69 | 1.52 |
| F25 | 1 | 0.000 0.718 0.540 | 7 | 7.845 | -0.845 | 16.13 | 1.57 |
| F26 | 1 | 0.000 0.407 0.663 | 7 | 7.840 | -0.840 | 13.69 | 1.48 |
| F27 | 1 | 0.000 0.069 0.714 | 7 | 7.831 | -0.831 | 13.93 | 1.49 |
| F28 | 1 | 0.500 0.061 0.815 | 7 | 7.852 | -0.852 | 15.18 | 1.54 |
| F29 | 1 | 0.000 0.613 0.723 | 7 | 7.842 | -0.842 | 14.19 | 1.50 |
| F30 | 1 | 0.500 0.264 0.714 | 7 | 7.835 | -0.835 | 14.02 | 1.50 |
| F31 | 1 | 0.000 0.416 0.780 | 7 | 7.846 | -0.846 | 14.71 | 1.52 |
| F32 | 1 | 0.500 0.287 0.581 | 7 | 7.713 | -0.713 | 13.71 | 1.48 |
| F33 | 1 | 0.500 0.287 0.895 | 7 | 7.693 | -0.693 | 15.61 | 1.55 |
| F34 | 1 | 0.000 0.837 0.734 | 7 | 7.844 | -0.844 | 14.16 | 1.50 |
| F35 | 1 | 0.000 0.714 0.914 | 7 | 7.846 | -0.846 | 15.49 | 1.55 |
| F36 | 1 | 0.500 0.607 0.627 | 7 | 7.851 | -0.851 | 15.23 | 1.54 |

For an error bar the charges were found again in r²SCAN with lighter settings: 500 eV, a 3×1×1 mesh, a grid of 48×144×270 points and no rVV10.

```
* Integrated atomic properties
# Integrable properties 1 to 4
# Id   cp   ncp   Name  Z   mult     Volume            Pop             Lap          electrons
  1    1    1      F    9   --   1.08294801E+02  9.97586321E+00 -1.89052139E-01  7.85333907E+00
  2    2    2      F    9   --   9.43890370E+01  1.03510249E+01 -9.95531698E-01  7.71325042E+00
  3    3    3      F    9   --   1.04003070E+02  9.99816888E+00 -1.39780959E-01  7.85306690E+00
  4    4    4      F    9   --   9.90757967E+01  9.88290373E+00  8.75619976E-02  7.84651377E+00
  5    5    5      F    9   --   9.71006725E+01  9.81838001E+00 -4.01705161E-01  7.84241318E+00
  6    6    6      F    9   --   1.05182844E+02  9.95381999E+00 -2.58565429E-01  7.84650217E+00
  7    7    7      F    9   --   1.08950718E+02  1.03422348E+01  4.79637197E-01  7.84518213E+00
  8    8    8      F    9   --   9.34980244E+01  9.64972857E+00 -1.20418492E+00  7.70442873E+00
  9    9    9      F    9   --   1.06370835E+02  9.73150839E+00 -2.76535402E-01  7.84526446E+00
  10   10   10     F    9   --   1.10369034E+02  9.74343129E+00 -7.28051802E-01  7.84638129E+00
  11   11   11     F    9   --   9.00894941E+01  9.93404775E+00 -1.39642023E-01  7.83649670E+00
  12   12   12     F    9   --   9.69190447E+01  9.70146749E+00  2.14744079E+00  7.84239105E+00
  13   13   13     F    9   --   1.01858774E+02  9.79437992E+00  3.53092627E-01  7.83943357E+00
  14   14   14     F    9   --   9.81718397E+01  1.01498098E+01  4.28010819E+00  7.69555851E+00
  15   15   15     F    9   --   1.13841545E+02  9.87404430E+00 -1.52804026E-01  7.67505960E+00
  16   16   16     F    9   --   9.53272690E+01  9.87152855E+00 -1.06079922E-01  7.84187384E+00
  17   17   17     F    9   --   1.06334574E+02  9.85090042E+00 -3.05717413E-01  7.84786389E+00
  18   18   18     F    9   --   1.01019374E+02  9.84161868E+00 -3.58535234E-01  7.83371415E+00
  19   19   19     F    9   --   9.55048469E+01  9.71817165E+00  1.11010637E+00  7.71254972E+00
  20   20   20     F    9   --   1.06597427E+02  1.02502096E+01 -4.16424783E+00  7.85248540E+00
  21   21   21     F    9   --   9.93439644E+01  9.71157481E+00  1.16455630E-01  7.84706376E+00
  22   22   22     F    9   --   1.07091184E+02  9.72917175E+00 -1.23510444E-01  7.83927710E+00
  23   23   23     F    9   --   8.69484914E+01  9.61305240E+00 -3.28362806E-01  7.70214655E+00
  24   24   24     F    9   --   9.91694168E+01  1.00307787E+01  1.98312451E-01  7.84828530E+00
  25   25   25     F    9   --   1.08359152E+02  9.85416182E+00 -5.48273334E-01  7.84366884E+00
  26   26   26     F    9   --   9.18623699E+01  9.88258549E+00 -1.02760763E+00  7.83860873E+00
  27   27   27     F    9   --   9.38822913E+01  1.02729828E+01 -3.35088596E-01  7.83119111E+00
  28   28   28     F    9   --   1.02072618E+02  1.02741186E+01 -1.04725365E+00  7.85043750E+00
  29   29   29     F    9   --   9.51791977E+01  9.86553475E+00 -4.62305340E-01  7.84010398E+00
  30   30   30     F    9   --   9.45174115E+01  9.90511864E+00 -3.05608389E-01  7.83469183E+00
  31   31   31     F    9   --   9.87536553E+01  9.90241824E+00 -1.50511107E-01  7.84403332E+00
  32   32   32     F    9   --   9.16311442E+01  9.75443030E+00  6.06412657E-01  7.70748608E+00
  33   33   33     F    9   --   1.04298753E+02  9.72410365E+00 -1.11772130E+01  7.68703814E+00
  34   34   34     F    9   --   9.52213131E+01  9.80462101E+00 -3.36741471E-01  7.84287877E+00
  35   35   35     F    9   --   1.03834953E+02  1.00650528E+01  2.46209074E+00  7.84340712E+00
  36   36   36     F    9   --   1.02878892E+02  9.81151036E+00  9.53850161E-02  7.85171772E+00
  37   37   37     K    19  --   1.18046586E+02  1.81675706E+01 -1.07256719E-01  8.12051305E+00
  38   38   38     K    19  --   1.20583040E+02  1.92491913E+01  7.89401706E-02  8.12232857E+00
  39   39   39     Ca   20  --   8.34905374E+01  1.88212268E+01  6.57670775E-01  8.33165346E+00
  40   40   40     Ca   20  --   8.01630641E+01  1.76422131E+01  1.62521237E-01  8.31049732E+00
  41   41   41     Ca   20  --   7.88618119E+01  1.89446287E+01  3.89973695E-01  8.32014898E+00
  42   42   42     Ca   20  --   7.71288509E+01  1.78900481E+01 -2.11606778E-01  8.33001619E+00
  43   43   43     Ca   20  --   8.06600225E+01  1.90366300E+01  8.09279290E-01  8.32932120E+00
  44   44   44     Ca   20  --   7.76941042E+01  1.98728475E+01 -8.29254623E-02  8.33180394E+00
  45   45   45     Ca   20  --   7.96389413E+01  1.90856983E+01  9.53766787E-01  8.32093688E+00
  46   46   46     Ca   20  --   7.88102129E+01  2.30025623E+01 -1.02471897E+00  8.31960458E+00
  47   47   47     Ca   20  --   7.96391513E+01  1.79468782E+01  4.75451994E-01  8.30936030E+00
  48   48   48     Ca   20  --   7.86413674E+01  1.79818443E+01 -1.81330498E-01  8.32696056E+00
  49   49   49     Ca   20  --   8.08608706E+01  2.00654718E+01 -2.66326625E+00  8.32753595E+00
  50   50   50     Ca   20  --   7.67340617E+01  1.73735116E+01  1.07135421E-02  8.33491426E+00
  51   51   51     Rb   37  --   1.55213617E+02  3.46672177E+01  2.91601778E+00  8.11420172E+00
  52   52   52     Rb   37  --   1.55369348E+02  3.47827812E+01  7.53939850E-01  8.10866995E+00
  53   53   53     Rb   37  --   1.66340748E+02  3.48838650E+01 -5.65129306E-02  8.11265483E+00
  54   54   54     Rb   37  --   1.55086035E+02  4.09834393E+01  1.88473163E+00  8.11903393E+00
  55   55   55     Rb   37  --   1.64614482E+02  8.08217085E+01 -3.82290267E+00  8.12031168E+00
  56   56   56     Rb   37  --   1.53882650E+02  3.46624598E+01  5.83429215E-01  8.11006863E+00
  57   57   57     Au   79  --   2.00652530E+02  7.26263494E+01  2.76218033E-01  1.85293215E+01
  58   58   58     Au   79  --   1.86443566E+02  7.27605917E+01  7.73193408E-01  1.84503666E+01
  59   59   59     Au   79  --   1.82698639E+02  1.00218647E+02 -1.14435098E-01  1.84519638E+01
  60   60   60     Au   79  --   2.03710400E+02  1.80752391E+02  1.08654140E+01  1.85220420E+01
------------------------------------------------------------------------------------------------
  Sum                            6.52290846E+03  1.30887423E+03  4.42579307E-11  5.20000034E+02
```

critic2 took 4.5 s, reading the grids included, with 16 threads (AMD EPYC).

Then they were found with those settings in the hybrid HSE06.

```
       N       E                     dE             d eps       ncg     rms          rms(c)
DAV:   1    -0.435651982668E+03   -0.43565E+03   -0.67011E+00  1568   0.136E+01    0.137E+01
DAV:   2    -0.435757901064E+03   -0.10592E+00   -0.67852E-01  2024   0.402E+00    0.124E+01
DAV:   3    -0.435757827706E+03    0.73359E-04   -0.70592E-02  1856   0.101E+00    0.989E+00
DAV:   4    -0.435753333502E+03    0.44942E-02   -0.22539E-02  1192   0.480E-01    0.753E+00
DAV:   5    -0.435751790275E+03    0.15432E-02   -0.10984E-02   832   0.372E-01    0.587E+00
DAV:   6    -0.435751269386E+03    0.52089E-03   -0.71652E-03   880   0.374E-01    0.448E+00
DAV:   7    -0.435751242848E+03    0.26538E-04   -0.53307E-03   864   0.331E-01    0.337E+00
DAV:   8    -0.435751174977E+03    0.67871E-04   -0.20138E-03   768   0.282E-01    0.259E+00
DAV:   9    -0.435751101461E+03    0.73515E-04   -0.10099E-03   592   0.244E-01    0.194E+00
DAV:  10    -0.435751079493E+03    0.21968E-04   -0.81692E-04   592   0.219E-01    0.148E+00
DAV:  11    -0.435751086057E+03   -0.65635E-05   -0.64547E-04   592   0.199E-01    0.109E+00
DAV:  12    -0.435751105205E+03   -0.19148E-04   -0.54060E-04   592   0.182E-01    0.828E-01
DAV:  13    -0.435751128385E+03   -0.23180E-04   -0.43918E-04   592   0.165E-01    0.611E-01
DAV:  14    -0.435751151432E+03   -0.23047E-04   -0.36059E-04   592   0.151E-01
   1 F= -.43575115E+03 E0= -.43575115E+03  d E =-.542215E-25
```

```
* Integrated atomic properties
# Integrable properties 1 to 4
# Id   cp   ncp   Name  Z   mult     Volume            Pop             Lap          electrons
  1    1    1      F    9   --   1.08446203E+02  9.98471265E+00 -1.89477920E-01  7.86227133E+00
  2    2    2      F    9   --   9.47845995E+01  1.03643480E+01 -1.08352893E+00  7.72594434E+00
  3    3    3      F    9   --   1.04156359E+02  1.00065049E+01 -1.33475399E-01  7.86213125E+00
  4    4    4      F    9   --   9.91977883E+01  9.89187866E+00  8.64131810E-02  7.85549436E+00
  5    5    5      F    9   --   9.71737892E+01  9.82807892E+00 -4.08617403E-01  7.85101190E+00
  6    6    6      F    9   --   1.05312783E+02  9.96321221E+00 -2.44964111E-01  7.85577004E+00
  7    7    7      F    9   --   1.09275329E+02  1.03511109E+01  4.87795326E-01  7.85544799E+00
  8    8    8      F    9   --   9.39418426E+01  9.66430832E+00 -1.27704087E+00  7.71878120E+00
  9    9    9      F    9   --   1.06462269E+02  9.74063254E+00 -2.85046871E-01  7.85371917E+00
  10   10   10     F    9   --   1.10368396E+02  9.75225820E+00 -7.30804713E-01  7.85535176E+00
  11   11   11     F    9   --   9.02240231E+01  9.94307489E+00 -1.34577318E-01  7.84609423E+00
  12   12   12     F    9   --   9.69906747E+01  9.71064100E+00  2.15574792E+00  7.85058809E+00
  13   13   13     F    9   --   1.01981403E+02  9.80342798E+00  3.53782863E-01  7.84852381E+00
  14   14   14     F    9   --   9.86161422E+01  1.01642278E+01  4.02962363E+00  7.70946734E+00
  15   15   15     F    9   --   1.14481734E+02  9.88961916E+00 -1.11342386E-01  7.68995899E+00
  16   16   16     F    9   --   9.55378869E+01  9.88073266E+00 -9.57545728E-02  7.85106919E+00
  17   17   17     F    9   --   1.06481400E+02  9.85955986E+00 -3.21215619E-01  7.85651625E+00
  18   18   18     F    9   --   1.01393833E+02  9.85296255E+00 -3.75868974E-01  7.84574260E+00
  19   19   19     F    9   --   9.59679463E+01  9.73202267E+00  1.26402677E+00  7.72679238E+00
  20   20   20     F    9   --   1.06765864E+02  1.02589569E+01 -3.07657358E+00  7.86223051E+00
  21   21   21     F    9   --   9.94618038E+01  9.72045670E+00  1.03388263E-01  7.85646449E+00
  22   22   22     F    9   --   1.07512838E+02  9.74040205E+00 -2.29296291E-01  7.85024584E+00
  23   23   23     F    9   --   8.72957615E+01  9.62724466E+00 -3.47894431E-01  7.71528515E+00
  24   24   24     F    9   --   9.93025492E+01  1.00396206E+01  1.99308931E-01  7.85815228E+00
  25   25   25     F    9   --   1.08664865E+02  9.86363998E+00 -4.61441941E-01  7.85283918E+00
  26   26   26     F    9   --   9.19473862E+01  9.89233791E+00 -1.01261590E+00  7.84754170E+00
  27   27   27     F    9   --   9.40179262E+01  1.02827315E+01 -3.21304912E-01  7.84036657E+00
  28   28   28     F    9   --   1.02109858E+02  1.02823520E+01 -9.86676005E-01  7.85864847E+00
  29   29   29     F    9   --   9.54006934E+01  9.87481505E+00 -4.16407648E-01  7.84956759E+00
  30   30   30     F    9   --   9.46273671E+01  9.91563906E+00 -2.78088664E-01  7.84397470E+00
  31   31   31     F    9   --   9.88154699E+01  9.91158988E+00 -1.01532303E-01  7.85261198E+00
  32   32   32     F    9   --   9.19954918E+01  9.76815884E+00  6.54047302E-01  7.72038853E+00
  33   33   33     F    9   --   1.04792188E+02  9.73906422E+00 -1.08566166E+01  7.70160676E+00
  34   34   34     F    9   --   9.53634385E+01  9.81325778E+00  5.19714625E-02  7.85185328E+00
  35   35   35     F    9   --   1.04000585E+02  1.00736271E+01  2.55145915E+00  7.85338517E+00
  36   36   36     F    9   --   1.03003358E+02  9.82064587E+00  8.11785677E-02  7.86048415E+00
  37   37   37     K    19  --   1.18027649E+02  1.81619510E+01 -4.71727744E-02  8.11377027E+00
  38   38   38     K    19  --   1.20530454E+02  1.92434396E+01 -2.34817410E-01  8.11573540E+00
  39   39   39     Ca   20  --   8.31996437E+01  1.88020086E+01  6.64534520E-01  8.31258778E+00
  40   40   40     Ca   20  --   7.98547345E+01  1.76238190E+01  1.54121398E-01  8.29204414E+00
  41   41   41     Ca   20  --   7.85315195E+01  1.89260662E+01  3.82209730E-01  8.30216269E+00
  42   42   42     Ca   20  --   7.67818827E+01  1.78711389E+01 -2.19572967E-01  8.31177502E+00
  43   43   43     Ca   20  --   8.02892033E+01  1.90175202E+01  9.28471875E-01  8.31028799E+00
  44   44   44     Ca   20  --   7.73490374E+01  1.98535222E+01 -7.00637026E-02  8.31290171E+00
  45   45   45     Ca   20  --   7.93802165E+01  1.90668828E+01  9.57169118E-01  8.30159491E+00
  46   46   46     Ca   20  --   7.84845634E+01  2.29843396E+01 -9.53273241E-01  8.30126328E+00
  47   47   47     Ca   20  --   7.93409440E+01  1.79284866E+01  4.63244804E-01  8.29103843E+00
  48   48   48     Ca   20  --   7.82822105E+01  1.79632603E+01 -1.71489642E-01  8.30859189E+00
  49   49   49     Ca   20  --   8.05025394E+01  2.00460039E+01 -2.65017028E+00  8.30918923E+00
  50   50   50     Ca   20  --   7.63989198E+01  1.73536774E+01 -6.69578471E-02  8.31615120E+00
  51   51   51     Rb   37  --   1.55219721E+02  3.46609823E+01  2.85546365E+00  8.10785092E+00
  52   52   52     Rb   37  --   1.55297279E+02  3.47770217E+01  6.93474119E-01  8.10174288E+00
  53   53   53     Rb   37  --   1.66677785E+02  3.48775679E+01 -9.02694983E-02  8.10744940E+00
  54   54   54     Rb   37  --   1.55175611E+02  4.09773886E+01  1.85890508E+00  8.11242697E+00
  55   55   55     Rb   37  --   1.65015285E+02  8.08161583E+01 -4.03073357E+00  8.11534819E+00
  56   56   56     Rb   37  --   1.53877152E+02  3.46562827E+01  5.17325507E-01  8.10428125E+00
  57   57   57     Au   79  --   1.99352727E+02  7.26005035E+01  3.26576964E-01  1.85030988E+01
  58   58   58     Au   79  --   1.85361959E+02  7.27366379E+01  7.48575433E-01  1.84275304E+01
  59   59   59     Au   79  --   1.81654368E+02  1.00195168E+02 -3.19188777E-02  1.84285458E+01
  60   60   60     Au   79  --   2.02451214E+02  1.80725297E+02  9.47778760E+00  1.84963431E+01
------------------------------------------------------------------------------------------------
  Sum                            6.52290846E+03  1.30887298E+03 -1.38520306E-11  5.20000034E+02
```

The error bar is the root of the sum of the squares of the two changes in each element's mean. It covers the settings and the choice between these two functionals, and not the choice of how to divide space.

| Element | First run (e) | Lighter settings (e) | HSE06 (e) | ± |
| --- | --- | --- | --- | --- |
| Rb | +0.888 | +0.886 | +0.892 | 0.006 |
| K | +0.881 | +0.879 | +0.885 | 0.007 |
| Ca | +1.677 | +1.676 | +1.694 | 0.019 |
| Au | +0.519 | +0.512 | +0.536 | 0.026 |
| F | -0.814 | -0.812 | -0.822 | 0.010 |

Hirshfeld's rule divides space otherwise. It shares the density at each point among the atoms in proportion to their free, neutral densities, and usually gives smaller charges. Here it was applied to the smooth valence density of the first run.

```
* Integrated atomic properties
# Integrable properties 1 to 4
# Id   cp   ncp   Name  Z   mult     Volume            Pop             Lap          electrons
  1    1    1      F    9   --   6.73371604E+01  9.33620002E+00 -2.11034738E+00  7.34203207E+00
  2    2    2      F    9   --   6.20869743E+01  9.22788691E+00 -2.10780185E+00  7.21822135E+00
  3    3    3      F    9   --   6.14021127E+01  9.58871272E+00 -2.51443723E+00  7.24634706E+00
  4    4    4      F    9   --   6.03159167E+01  9.36511121E+00 -2.49687016E+00  7.24519943E+00
  5    5    5      F    9   --   6.08064419E+01  9.42338938E+00 -2.32867885E+00  7.28653742E+00
  6    6    6      F    9   --   6.26672789E+01  9.23302822E+00 -2.40513958E+00  7.26048279E+00
  7    7    7      F    9   --   6.23928447E+01  9.23401288E+00 -2.48449947E+00  7.24015783E+00
  8    8    8      F    9   --   6.17649362E+01  9.30881089E+00 -2.07814594E+00  7.21533742E+00
  9    9    9      F    9   --   6.15739978E+01  9.22123355E+00 -2.45667198E+00  7.25176409E+00
  10   10   10     F    9   --   6.55175539E+01  9.33920588E+00 -2.26546988E+00  7.29546896E+00
  11   11   11     F    9   --   5.43295684E+01  9.61623590E+00 -2.66454457E+00  7.21153945E+00
  12   12   12     F    9   --   5.97241988E+01  9.26738935E+00 -2.49806316E+00  7.24105270E+00
  13   13   13     F    9   --   6.01334805E+01  9.28663722E+00 -2.52807747E+00  7.23097820E+00
  14   14   14     F    9   --   6.70688427E+01  9.30635440E+00 -1.88742717E+00  7.24866225E+00
  15   15   15     F    9   --   7.12109724E+01  9.32547708E+00 -1.80737342E+00  7.24168503E+00
  16   16   16     F    9   --   5.67159579E+01  9.21618177E+00 -2.63696338E+00  7.21120653E+00
  17   17   17     F    9   --   6.16799091E+01  9.26880684E+00 -2.53035785E+00  7.23298308E+00
  18   18   18     F    9   --   5.97922214E+01  9.24824386E+00 -2.40437618E+00  7.25228620E+00
  19   19   19     F    9   --   6.26337683E+01  9.17649853E+00 -2.09566081E+00  7.21852880E+00
  20   20   20     F    9   --   6.65152812E+01  9.46080869E+00 -2.13281992E+00  7.33850472E+00
  21   21   21     F    9   --   6.05620832E+01  9.32462287E+00 -2.48115767E+00  7.24893909E+00
  22   22   22     F    9   --   6.19594892E+01  9.28261134E+00 -2.38471852E+00  7.25685217E+00
  23   23   23     F    9   --   5.72412614E+01  9.17984578E+00 -2.30100510E+00  7.16340503E+00
  24   24   24     F    9   --   6.03486230E+01  9.30884273E+00 -2.46087887E+00  7.25395903E+00
  25   25   25     F    9   --   6.24021016E+01  9.22927180E+00 -2.47384880E+00  7.24075825E+00
  26   26   26     F    9   --   5.84506155E+01  9.24506138E+00 -2.45568595E+00  7.25520314E+00
  27   27   27     F    9   --   5.82242691E+01  9.24209088E+00 -2.45836510E+00  7.24539079E+00
  28   28   28     F    9   --   6.53688813E+01  9.42920368E+00 -2.10664541E+00  7.34379621E+00
  29   29   29     F    9   --   5.64924415E+01  9.19024517E+00 -2.64077990E+00  7.20892036E+00
  30   30   30     F    9   --   5.92559948E+01  9.22922769E+00 -2.49541964E+00  7.23633190E+00
  31   31   31     F    9   --   6.12043691E+01  9.44866353E+00 -2.32320139E+00  7.29005548E+00
  32   32   32     F    9   --   6.07979728E+01  9.20681721E+00 -2.21174649E+00  7.18678850E+00
  33   33   33     F    9   --   6.89311592E+01  9.20166318E+00 -1.89531778E+00  7.23626228E+00
  34   34   34     F    9   --   5.60186910E+01  9.23089957E+00 -2.65055372E+00  7.20950279E+00
  35   35   35     F    9   --   6.09723340E+01  9.21573258E+00 -2.53638807E+00  7.23064469E+00
  36   36   36     F    9   --   6.19615917E+01  9.25844011E+00 -2.42659116E+00  7.26010519E+00
  37   37   37     K    19  --   1.65425270E+02  1.99176292E+01  2.50178792E+00  8.70695652E+00
  38   38   38     K    19  --   1.66880836E+02  1.83743737E+01  2.34832914E+00  8.67509813E+00
  39   39   39     Ca   20  --   1.81954895E+02  1.92812112E+01  5.04754834E+00  9.57421036E+00
  40   40   40     Ca   20  --   1.62193517E+02  2.16433220E+01  5.24727939E+00  9.58346160E+00
  41   41   41     Ca   20  --   1.67528716E+02  2.00407132E+01  5.19643847E+00  9.57562203E+00
  42   42   42     Ca   20  --   1.64814529E+02  1.91282564E+01  5.19223266E+00  9.59987979E+00
  43   43   43     Ca   20  --   1.80419779E+02  2.16026443E+01  5.04441578E+00  9.59287754E+00
  44   44   44     Ca   20  --   1.62602073E+02  1.94148035E+01  5.13120927E+00  9.59053437E+00
  45   45   45     Ca   20  --   1.63350935E+02  1.96562169E+01  5.52315092E+00  9.64498949E+00
  46   46   46     Ca   20  --   1.65696260E+02  1.97621134E+01  5.23357898E+00  9.59033810E+00
  47   47   47     Ca   20  --   1.59448125E+02  2.02581770E+01  5.32322111E+00  9.59291769E+00
  48   48   48     Ca   20  --   1.69982824E+02  1.97804922E+01  5.14013506E+00  9.59351702E+00
  49   49   49     Ca   20  --   1.79752330E+02  1.94002601E+01  5.04759094E+00  9.58803866E+00
  50   50   50     Ca   20  --   1.58635580E+02  1.96168215E+01  5.15188608E+00  9.60169736E+00
  51   51   51     Rb   37  --   1.99273237E+02  3.55063588E+01  2.37413845E+00  8.64428717E+00
  52   52   52     Rb   37  --   2.04553384E+02  7.65152224E+01  2.56499253E+00  8.67964758E+00
  53   53   53     Rb   37  --   2.11144783E+02  5.15857147E+01  2.16948648E+00  8.60228464E+00
  54   54   54     Rb   37  --   1.99083614E+02  3.84553053E+01  2.37583757E+00  8.65498978E+00
  55   55   55     Rb   37  --   2.05652290E+02  5.96361559E+01  2.21127530E+00  8.62600895E+00
  56   56   56     Rb   37  --   1.99721191E+02  3.82175213E+01  2.53670795E+00  8.67257424E+00
  57   57   57     Au   79  --   1.87738374E+02  7.68308729E+01  8.04018835E-01  1.87095464E+01
  58   58   58     Au   79  --   1.82125936E+02  1.55642491E+02  9.13342027E-01  1.86581137E+01
  59   59   59     Au   79  --   1.78140145E+02  1.47761016E+02  9.20343736E-01  1.86587828E+01
  60   60   60     Au   79  --   1.90928542E+02  7.75224267E+01  7.37082875E-01  1.86877593E+01
------------------------------------------------------------------------------------------------
  Sum                            6.52290846E+03  1.37022358E+03 -1.59544478E-09  5.20000023E+02
```

critic2 took 33.0 s, reading the grids included, with 16 threads (AMD EPYC).

| Element | Valence | Mean N | Hirshfeld charge (e) | Bader charge (e) |
| --- | --- | --- | --- | --- |
| Rb | 9 | 8.647 | +0.353 | +0.888 |
| K | 9 | 8.691 | +0.309 | +0.881 |
| Ca | 10 | 9.594 | +0.406 | +1.677 |
| Au | 19 | 18.679 | +0.321 | +0.519 |
| F | 7 | 7.247 | -0.247 | -0.814 |

The nominal charges are oxidation states that were assumed with the composition, and not calculated, so they need not be this structure's. Against them the mean Bader charges are Rb +0.89 for +1 (89%), K +0.88 for +1 (88%), Ca +1.68 for +2 (84%), Au +0.52 for +1 (52%) and F -0.81 for -1 (81%).

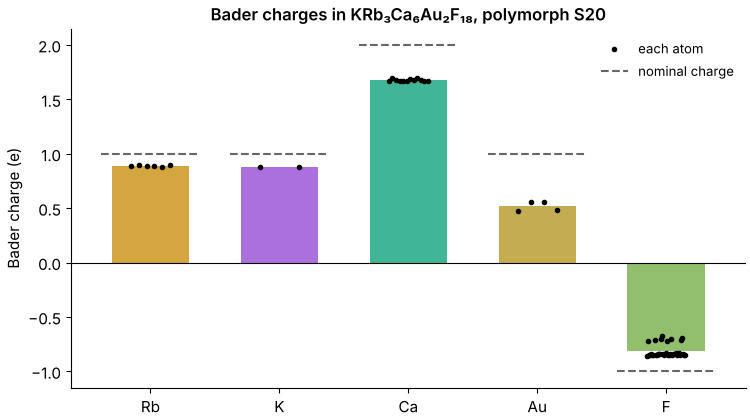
The Bader charge of each atom (dots) and each element's mean (bars), with the assumed nominal charges (dashed).

Neighbours are pairs with no third atom in the sphere that they span, and within 1.2 times either atom's nearest distance, with each distance scaled by the two covalent radii. A contact with under a fifth of the density of the densest one between the same elements is left out, as is one whose line dips twice. Along each pair's straight line the density of all electrons was interpolated, and its least value found. That lies close to the bond critical point of an unbent bond. It is low where closed shells touch, and higher where electrons are shared. Its place divides the distance into two radii.

| Pair | Distance (Å) | In the cell | Least density (e/Å³) | First radius (Å) | Second radius (Å) |
| --- | --- | --- | --- | --- | --- |
| Au1–F15 | 1.984 | 1 | 0.807 | 1.05 | 0.93 |
| Au4–F33 | 1.995 | 1 | 0.778 | 1.06 | 0.94 |
| Au4–F14 | 2.003 | 1 | 0.758 | 1.06 | 0.94 |
| Au3–F23 | 2.009 | 1 | 0.744 | 1.06 | 0.94 |
| Au2–F19 | 2.015 | 1 | 0.730 | 1.07 | 0.95 |
| Au3–F2 | 2.016 | 1 | 0.726 | 1.07 | 0.95 |
| Au2–F8 | 2.019 | 1 | 0.725 | 1.07 | 0.95 |
| Au1–F32 | 2.026 | 1 | 0.713 | 1.07 | 0.95 |
| Ca11–F20 | 2.175 | 1 | 0.361 | 1.11 | 1.07 |
| Ca5–F1 | 2.180 | 1 | 0.358 | 1.11 | 1.07 |
| Ca1–F9 | 2.218 | 1 | 0.322 | 1.13 | 1.09 |
| Ca5–F2 | 2.243 | 1 | 0.292 | 1.14 | 1.10 |
| Ca8–F28 | 2.244 | 1 | 0.302 | 1.14 | 1.10 |
| Ca8–F27 | 2.245 | 2 | 0.297 | 1.14 | 1.10 |
| Ca6–F6 | 2.251 | 2 | 0.296 | 1.15 | 1.10 |
| Ca7–F26 | 2.253 | 1 | 0.294 | 1.15 | 1.10 |
| Ca1–F10 | 2.259 | 2 | 0.291 | 1.15 | 1.11 |
| Ca5–F25 | 2.259 | 2 | 0.288 | 1.15 | 1.11 |
| Ca4–F18 | 2.261 | 2 | 0.285 | 1.15 | 1.11 |
| Ca7–F30 | 2.262 | 2 | 0.288 | 1.15 | 1.11 |
| Ca12–F29 | 2.262 | 1 | 0.284 | 1.15 | 1.11 |
| Ca3–F11 | 2.264 | 2 | 0.281 | 1.15 | 1.11 |
| Ca3–F13 | 2.267 | 2 | 0.281 | 1.16 | 1.11 |
| Ca10–F22 | 2.275 | 2 | 0.276 | 1.16 | 1.11 |
| Ca11–F35 | 2.276 | 2 | 0.276 | 1.16 | 1.12 |
| Ca2–F5 | 2.277 | 2 | 0.276 | 1.16 | 1.12 |
| Ca12–F24 | 2.278 | 2 | 0.276 | 1.16 | 1.12 |
| Ca4–F4 | 2.279 | 2 | 0.275 | 1.16 | 1.12 |
| Ca1–F12 | 2.281 | 2 | 0.275 | 1.16 | 1.12 |
| Ca11–F7 | 2.283 | 2 | 0.270 | 1.16 | 1.12 |
| Ca12–F21 | 2.284 | 2 | 0.272 | 1.16 | 1.12 |
| Ca10–F29 | 2.285 | 1 | 0.266 | 1.17 | 1.12 |
| Ca11–F19 | 2.287 | 1 | 0.262 | 1.17 | 1.12 |
| Ca6–F16 | 2.298 | 1 | 0.258 | 1.17 | 1.13 |
| Ca6–F11 | 2.298 | 1 | 0.254 | 1.17 | 1.13 |
| Ca9–F31 | 2.299 | 2 | 0.260 | 1.17 | 1.13 |
| Ca10–F36 | 2.299 | 2 | 0.262 | 1.17 | 1.13 |
| Ca1–F13 | 2.300 | 1 | 0.254 | 1.17 | 1.13 |
| Ca8–F34 | 2.302 | 2 | 0.255 | 1.17 | 1.13 |
| Ca7–F27 | 2.310 | 1 | 0.249 | 1.18 | 1.13 |
| Ca4–F16 | 2.311 | 1 | 0.250 | 1.18 | 1.13 |
| Ca5–F17 | 2.312 | 2 | 0.251 | 1.18 | 1.13 |
| Ca4–F7 | 2.317 | 1 | 0.242 | 1.18 | 1.14 |
| Ca3–F18 | 2.325 | 1 | 0.242 | 1.19 | 1.14 |
| Ca12–F34 | 2.334 | 1 | 0.232 | 1.19 | 1.14 |
| Ca3–F8 | 2.335 | 1 | 0.228 | 1.19 | 1.14 |
| Ca6–F17 | 2.337 | 1 | 0.232 | 1.19 | 1.15 |
| Ca10–F25 | 2.357 | 1 | 0.217 | 1.20 | 1.15 |
| Ca4–F11 | 2.358 | 1 | 0.216 | 1.20 | 1.16 |
| Ca9–F26 | 2.365 | 2 | 0.217 | 1.21 | 1.16 |
| Ca6–F3 | 2.368 | 2 | 0.219 | 1.21 | 1.16 |
| Ca8–F22 | 2.370 | 1 | 0.215 | 1.21 | 1.16 |
| Ca12–F35 | 2.374 | 1 | 0.209 | 1.21 | 1.16 |
| Ca10–F34 | 2.400 | 1 | 0.196 | 1.22 | 1.18 |
| Ca3–F3 | 2.409 | 1 | 0.196 | 1.23 | 1.18 |
| Ca7–F23 | 2.411 | 2 | 0.187 | 1.23 | 1.18 |
| Ca2–F16 | 2.430 | 2 | 0.182 | 1.24 | 1.19 |
| Ca2–F9 | 2.432 | 2 | 0.183 | 1.22 | 1.22 |
| Ca9–F29 | 2.450 | 2 | 0.172 | 1.25 | 1.20 |
| Ca2–F12 | 2.506 | 1 | 0.149 | 1.25 | 1.25 |
| Ca2–F4 | 2.520 | 1 | 0.144 | 1.26 | 1.26 |
| Ca9–F30 | 2.522 | 1 | 0.143 | 1.26 | 1.26 |
| Ca7–F32 | 2.586 | 2 | 0.119 | 1.29 | 1.29 |
| Ca9–F21 | 2.586 | 1 | 0.121 | 1.29 | 1.29 |
| Au1–Au3 | 2.975 | 1 | 0.234 | 1.49 | 1.49 |
| Au2–Au4 | 3.156 | 1 | 0.168 | 1.58 | 1.58 |
| K2–F31 | 2.510 | 1 | 0.166 | 1.31 | 1.20 |
| K1–F5 | 2.527 | 1 | 0.159 | 1.31 | 1.21 |
| K2–F28 | 2.571 | 2 | 0.144 | 1.34 | 1.23 |
| K1–F8 | 2.577 | 2 | 0.137 | 1.34 | 1.24 |
| K2–F27 | 2.649 | 1 | 0.117 | 1.38 | 1.27 |
| K1–F14 | 2.665 | 2 | 0.111 | 1.39 | 1.28 |
| K1–F12 | 2.744 | 2 | 0.096 | 1.43 | 1.32 |
| K2–F30 | 2.801 | 2 | 0.083 | 1.46 | 1.34 |
| K2–F33 | 2.827 | 2 | 0.074 | 1.47 | 1.36 |
| K1–F13 | 2.902 | 1 | 0.066 | 1.48 | 1.42 |
| Rb6–F31 | 2.591 | 1 | 0.179 | 1.40 | 1.19 |
| Rb4–F26 | 2.593 | 1 | 0.176 | 1.40 | 1.19 |
| Rb1–F5 | 2.630 | 1 | 0.164 | 1.42 | 1.21 |
| Rb2–F9 | 2.662 | 1 | 0.150 | 1.44 | 1.22 |
| Rb5–F28 | 2.697 | 2 | 0.144 | 1.46 | 1.24 |
| Rb3–F1 | 2.712 | 2 | 0.138 | 1.46 | 1.25 |
| Rb1–F20 | 2.716 | 2 | 0.137 | 1.47 | 1.25 |
| Rb6–F19 | 2.725 | 2 | 0.129 | 1.47 | 1.25 |
| Rb2–F2 | 2.733 | 2 | 0.127 | 1.48 | 1.26 |
| Rb2–F15 | 2.739 | 2 | 0.127 | 1.48 | 1.26 |
| Rb5–F20 | 2.740 | 2 | 0.130 | 1.48 | 1.26 |
| Rb4–F1 | 2.752 | 2 | 0.127 | 1.49 | 1.27 |
| Rb3–F10 | 2.761 | 2 | 0.124 | 1.49 | 1.27 |
| Rb6–F33 | 2.817 | 2 | 0.106 | 1.52 | 1.30 |
| Rb5–F24 | 2.830 | 2 | 0.105 | 1.53 | 1.30 |
| Rb4–F36 | 2.849 | 2 | 0.101 | 1.54 | 1.31 |
| Rb1–F14 | 2.857 | 2 | 0.097 | 1.54 | 1.31 |
| Rb2–F6 | 2.870 | 2 | 0.097 | 1.55 | 1.32 |
| Rb6–F21 | 2.873 | 2 | 0.096 | 1.55 | 1.32 |
| Rb3–F3 | 2.897 | 2 | 0.091 | 1.56 | 1.33 |
| Rb1–F4 | 2.912 | 2 | 0.088 | 1.57 | 1.34 |
| Rb4–F32 | 2.939 | 2 | 0.081 | 1.59 | 1.35 |
| Rb1–F7 | 2.967 | 1 | 0.079 | 1.57 | 1.39 |
| Rb4–F25 | 2.978 | 1 | 0.076 | 1.58 | 1.40 |
| Rb6–F35 | 2.986 | 1 | 0.075 | 1.58 | 1.40 |
| Rb3–F17 | 2.992 | 1 | 0.074 | 1.59 | 1.41 |
| Rb5–F35 | 3.191 | 1 | 0.049 | 1.69 | 1.50 |
| Rb2–F17 | 3.245 | 1 | 0.044 | 1.72 | 1.53 |
| Rb1–Rb1 | 3.532 | 1 | 0.037 | 1.77 | 1.77 |
| Rb2–Rb2 | 3.532 | 1 | 0.038 | 1.77 | 1.77 |
| Rb3–Rb3 | 3.532 | 1 | 0.037 | 1.77 | 1.77 |
| Rb4–Rb4 | 3.532 | 1 | 0.037 | 1.77 | 1.77 |
| Rb5–Rb5 | 3.532 | 1 | 0.038 | 1.77 | 1.77 |
| Rb6–Rb6 | 3.532 | 1 | 0.037 | 1.77 | 1.77 |
| Rb1–Rb5 | 3.809 | 1 | 0.025 | 1.90 | 1.90 |
| K1–Ca1 | 3.360 | 1 | 0.031 | 1.71 | 1.65 |
| K2–Ca7 | 3.405 | 1 | 0.031 | 1.74 | 1.67 |
| Rb3–Ca1 | 3.514 | 1 | 0.034 | 1.86 | 1.65 |
| Rb6–Ca12 | 3.538 | 1 | 0.030 | 1.88 | 1.66 |
| Rb1–Ca4 | 3.548 | 1 | 0.029 | 1.88 | 1.67 |
| Rb2–Ca6 | 3.550 | 1 | 0.030 | 1.88 | 1.67 |
| Rb5–Ca12 | 3.562 | 1 | 0.030 | 1.89 | 1.67 |
| Rb4–Ca10 | 3.581 | 1 | 0.029 | 1.90 | 1.68 |
| Rb3–Ca6 | 3.635 | 1 | 0.026 | 1.93 | 1.71 |
| K2–Rb5 | 3.556 | 1 | 0.029 | 1.71 | 1.85 |
| K1–Rb1 | 3.563 | 1 | 0.029 | 1.71 | 1.85 |
| K2–Rb6 | 3.584 | 1 | 0.028 | 1.72 | 1.86 |
| K1–K1 | 3.532 | 1 | 0.023 | 1.77 | 1.77 |
| K2–K2 | 3.532 | 1 | 0.022 | 1.77 | 1.77 |
| Rb5–Au4 | 4.101 | 2 | 0.021 | 1.93 | 2.17 |

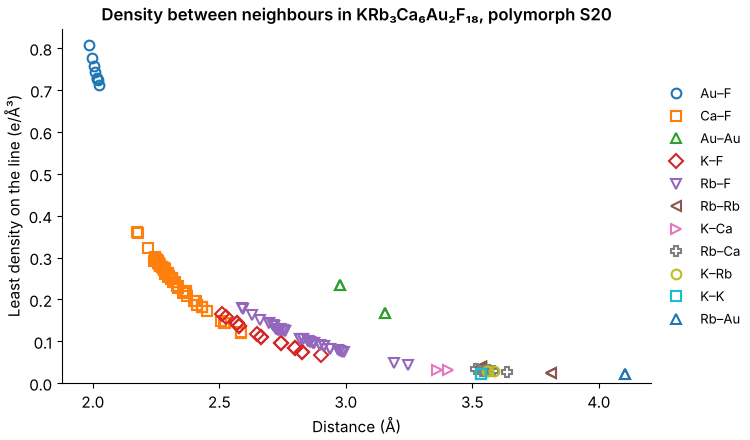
The least electron density on the straight line between each pair of neighbours, against their distance.

This is the density in e/Å³ along the densest contact of each pair of elements, against the share of the way from the first atom to the second.

| Share | Au–F, 1.98 Å | Ca–F, 2.18 Å | Au–Au, 2.97 Å | K–F, 2.51 Å | Rb–F, 2.59 Å | Rb–Rb, 3.53 Å | K–Ca, 3.40 Å | Rb–Ca, 3.51 Å | K–Rb, 3.56 Å | K–K, 3.53 Å | Rb–Au, 4.10 Å |
| --- | --- | --- | --- | --- | --- | --- | --- | --- | --- | --- | --- |
| 0.15 | 85.1 | 8.8 | 17.2 | 5.53 | 15.2 | 4.01 | 3.73 | 4.07 | 3.54 | 3.55 | 2.72 |
| 0.20 | 25.4 | 5.57 | 7.24 | 3.79 | 4.3 | 1.99 | 2.06 | 2.01 | 1.83 | 1.85 | 1.32 |
| 0.25 | 12.6 | 3.97 | 3.1 | 2.54 | 2.42 | 1.02 | 0.92 | 1.04 | 0.772 | 0.786 | 0.562 |
| 0.30 | 6.74 | 2.43 | 1.4 | 1.47 | 1.52 | 0.474 | 0.381 | 0.487 | 0.305 | 0.312 | 0.221 |
| 0.35 | 3.55 | 1.37 | 0.693 | 0.795 | 0.903 | 0.21 | 0.157 | 0.219 | 0.122 | 0.124 | 0.0864 |
| 0.40 | 1.92 | 0.761 | 0.39 | 0.422 | 0.516 | 0.0954 | 0.0707 | 0.102 | 0.0541 | 0.0532 | 0.037 |
| 0.45 | 1.16 | 0.465 | 0.266 | 0.24 | 0.299 | 0.0496 | 0.0398 | 0.0534 | 0.0319 | 0.0287 | 0.0223 |
| 0.50 | 0.857 | 0.364 | 0.234 | 0.171 | 0.199 | 0.0378 | 0.0312 | 0.0367 | 0.0301 | 0.0229 | 0.0233 |
| 0.55 | 0.817 | 0.399 | 0.274 | 0.18 | 0.182 | 0.0496 | 0.0338 | 0.0348 | 0.045 | 0.0287 | 0.0366 |
| 0.60 | 0.988 | 0.564 | 0.406 | 0.266 | 0.243 | 0.0954 | 0.0509 | 0.0472 | 0.0902 | 0.0532 | 0.0688 |
| 0.65 | 1.41 | 0.919 | 0.718 | 0.462 | 0.409 | 0.21 | 0.107 | 0.0933 | 0.201 | 0.124 | 0.141 |
| 0.70 | 2.17 | 1.6 | 1.43 | 0.88 | 0.777 | 0.474 | 0.283 | 0.241 | 0.456 | 0.312 | 0.305 |
| 0.75 | 3.48 | 2.83 | 3.14 | 1.75 | 1.57 | 1.02 | 0.792 | 0.689 | 0.991 | 0.786 | 0.742 |
| 0.80 | 5.64 | 5.02 | 7.27 | 3.49 | 3.21 | 1.99 | 2.09 | 1.88 | 1.95 | 1.85 | 2.06 |
| 0.85 | 8.7 | 8.51 | 17.2 | 6.78 | 6.4 | 4.01 | 4.48 | 4.25 | 3.93 | 3.55 | 6.46 |

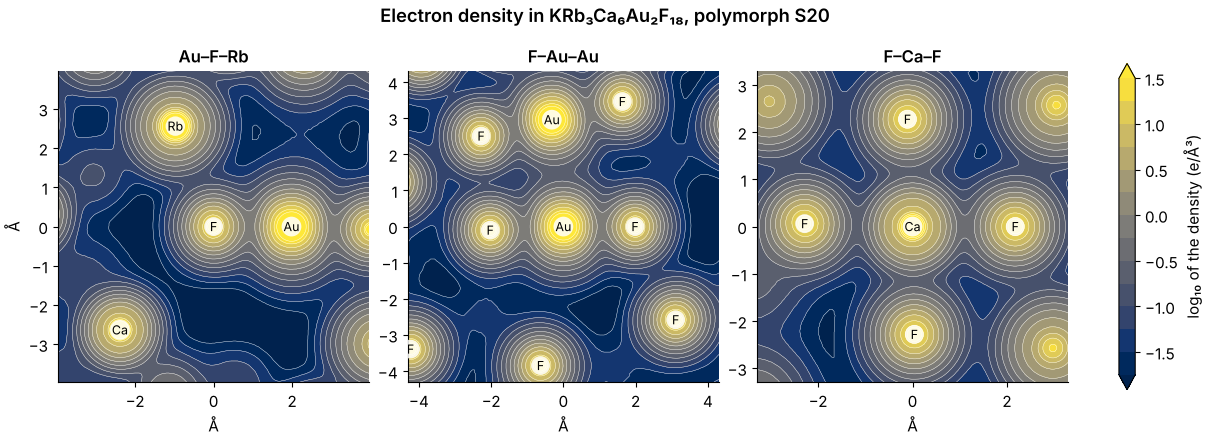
The density of all electrons in planes through Au–F–Rb, F–Au–Au and F–Ca–F, with contours a quarter of a decade apart. Atoms within 0.35 Å of a plane are labelled.

The electron localisation function, ELF, is near 1 where electrons pair, 0.5 in a uniform gas, and near 0 between closed shells. It was found from the smooth valence orbitals on a grid of 24×72×140 points, so it is only qualitative near a nucleus, and means nothing inside the cores. These are its values along the same lines.

| Share | Au–F | Ca–F | Au–Au | K–F | Rb–F | Rb–Rb | K–Ca | Rb–Ca | K–Rb | K–K | Rb–Au |
| --- | --- | --- | --- | --- | --- | --- | --- | --- | --- | --- | --- |
| 0.25 | 0.59 | 0.86 | 0.53 | 0.87 | 0.88 | 0.88 | 0.84 | 0.88 | 0.83 | 0.83 | 0.84 |
| 0.30 | 0.53 | 0.86 | 0.45 | 0.85 | 0.89 | 0.81 | 0.70 | 0.80 | 0.67 | 0.67 | 0.70 |
| 0.35 | 0.41 | 0.74 | 0.36 | 0.78 | 0.85 | 0.60 | 0.34 | 0.57 | 0.28 | 0.31 | 0.35 |
| 0.40 | 0.28 | 0.45 | 0.27 | 0.51 | 0.67 | 0.21 | 0.07 | 0.20 | 0.04 | 0.05 | 0.05 |
| 0.45 | 0.18 | 0.19 | 0.18 | 0.14 | 0.33 | 0.03 | 0.01 | 0.04 | 0.01 | 0.01 | 0.01 |
| 0.50 | 0.15 | 0.08 | 0.15 | 0.03 | 0.09 | 0.01 | 0.01 | 0.01 | 0.01 | 0.01 | 0.02 |
| 0.55 | 0.23 | 0.15 | 0.21 | 0.07 | 0.04 | 0.03 | 0.01 | 0.01 | 0.03 | 0.01 | 0.12 |
| 0.60 | 0.45 | 0.41 | 0.31 | 0.25 | 0.19 | 0.21 | 0.01 | 0.01 | 0.21 | 0.05 | 0.29 |
| 0.65 | 0.69 | 0.70 | 0.39 | 0.57 | 0.48 | 0.60 | 0.07 | 0.05 | 0.57 | 0.31 | 0.36 |
| 0.70 | 0.79 | 0.81 | 0.47 | 0.77 | 0.74 | 0.81 | 0.40 | 0.33 | 0.80 | 0.67 | 0.39 |
| 0.75 | 0.78 | 0.83 | 0.54 | 0.83 | 0.83 | 0.88 | 0.76 | 0.73 | 0.88 | 0.83 | 0.43 |

| Pair | Mean ELF where the density is least |
| --- | --- |
| Au–F | 0.16 |
| Ca–F | 0.06 |
| Au–Au | 0.14 |
| K–F | 0.03 |
| Rb–F | 0.03 |
| Rb–Rb | 0.01 |
| K–Ca | 0.01 |
| Rb–Ca | 0.01 |
| K–Rb | 0.01 |
| K–K | 0.01 |
| Rb–Au | 0.01 |

Its maxima above 0.6 that lie over 0.45 Å from every nucleus mark bonding pairs, lone pairs, or the closed outer shell of an anion or a cation. One this close to a heavy atom can lie inside its core. In a void with almost no density the function is unreliable. Those over 0.5 Å beyond the nearest atom's covalent radius aren't listed. This is the highest beside each site.

| Nearest site | ELF | Fractional position | Distance (Å) | Next nearest | Its distance (Å) |
| --- | --- | --- | --- | --- | --- |
| Rb5 | 0.90 | 0.000 0.958 0.857 | 0.74 | F28 | 2.38 |
| Rb1 | 0.90 | 0.167 0.000 0.079 | 0.78 | F5 | 2.21 |
| Rb6 | 0.90 | 0.167 0.458 0.871 | 0.76 | F31 | 2.19 |
| Rb3 | 0.90 | 0.000 0.472 0.350 | 0.77 | F10 | 2.50 |
| Rb2 | 0.90 | 0.167 0.000 0.379 | 0.78 | F9 | 2.23 |
| Rb4 | 0.90 | 0.208 0.458 0.564 | 0.79 | F32 | 2.35 |
| K2 | 0.88 | 0.000 0.167 0.821 | 0.70 | F28 | 2.18 |
| K1 | 0.88 | 0.833 0.222 0.143 | 0.65 | F12 | 2.29 |
| Ca6 | 0.87 | 0.000 0.778 0.329 | 0.59 | F6 | 1.99 |
| Ca7 | 0.87 | 0.000 0.236 0.679 | 0.56 | F30 | 1.96 |
| Ca3 | 0.87 | 0.500 0.500 0.243 | 0.59 | F3 | 2.05 |
| Ca10 | 0.87 | 0.000 0.764 0.629 | 0.59 | F22 | 2.04 |
| Ca12 | 0.87 | 0.125 0.722 0.793 | 0.60 | F24 | 1.97 |
| Ca2 | 0.87 | 0.500 0.972 0.200 | 0.60 | F4 | 1.95 |
| Ca9 | 0.87 | 0.500 0.431 0.736 | 0.58 | F31 | 2.05 |
| Ca1 | 0.87 | 0.000 0.292 0.293 | 0.60 | F13 | 1.89 |
| Ca4 | 0.87 | 0.042 0.708 0.129 | 0.59 | F18 | 1.89 |
| Ca8 | 0.87 | 0.500 0.000 0.714 | 0.62 | F27 | 1.95 |
| Ca5 | 0.87 | 0.542 0.694 0.500 | 0.59 | F25 | 1.88 |
| Ca11 | 0.87 | 0.500 0.736 0.950 | 0.63 | F35 | 1.96 |
| F23 | 0.86 | 0.500 0.056 0.643 | 0.57 | Au3 | 2.14 |
| F32 | 0.86 | 0.500 0.333 0.579 | 0.57 | Au1 | 2.25 |
| F15 | 0.86 | 0.458 0.194 0.400 | 0.55 | Au1 | 2.23 |
| F33 | 0.86 | 0.375 0.264 0.886 | 0.56 | Au4 | 2.18 |
| F8 | 0.86 | 0.417 0.361 0.136 | 0.55 | K1 | 2.04 |
| F19 | 0.86 | 0.458 0.514 0.957 | 0.55 | Rb6 | 2.25 |
| F2 | 0.85 | 0.583 0.931 0.464 | 0.55 | Au3 | 2.16 |
| F14 | 0.85 | 0.625 0.194 0.071 | 0.58 | K1 | 2.11 |
| F9 | 0.84 | 0.000 0.028 0.307 | 0.55 | Rb2 | 2.18 |
| F26 | 0.84 | 0.000 0.431 0.643 | 0.54 | Rb4 | 2.07 |
| F10 | 0.84 | 0.500 0.361 0.350 | 0.56 | Rb3 | 2.37 |
| F21 | 0.84 | 0.500 0.556 0.807 | 0.54 | Ca9 | 2.10 |
| F31 | 0.84 | 0.000 0.444 0.800 | 0.56 | Rb6 | 2.10 |
| F6 | 0.84 | 0.500 0.889 0.314 | 0.55 | Ca2 | 2.40 |
| F11 | 0.84 | 0.000 0.667 0.207 | 0.58 | Ca4 | 1.78 |
| F30 | 0.84 | 0.542 0.250 0.736 | 0.56 | K2 | 2.30 |
| F12 | 0.84 | 0.500 0.153 0.221 | 0.56 | Ca2 | 1.97 |
| F3 | 0.84 | 0.542 0.597 0.336 | 0.55 | Rb3 | 2.45 |
| F4 | 0.84 | 0.500 0.903 0.121 | 0.54 | Rb1 | 2.53 |
| F24 | 0.84 | 0.500 0.861 0.843 | 0.54 | Rb5 | 2.43 |
| F34 | 0.84 | 0.000 0.806 0.750 | 0.54 | Ca12 | 1.80 |
| F29 | 0.84 | 0.000 0.625 0.700 | 0.55 | Ca10 | 1.79 |
| F25 | 0.84 | 0.000 0.722 0.564 | 0.54 | Ca10 | 1.81 |
| F5 | 0.84 | 0.000 0.083 0.157 | 0.55 | K1 | 2.00 |
| F1 | 0.84 | 0.417 0.500 0.464 | 0.54 | Rb3 | 2.35 |
| F16 | 0.84 | 0.000 0.833 0.207 | 0.57 | Ca4 | 1.75 |
| F36 | 0.84 | 0.458 0.583 0.607 | 0.54 | Rb4 | 2.37 |
| F35 | 0.84 | 0.000 0.694 0.893 | 0.53 | Ca12 | 1.90 |
| F22 | 0.84 | 0.375 0.833 0.629 | 0.56 | Ca10 | 1.90 |
| F7 | 0.84 | 0.000 0.736 0.064 | 0.54 | Ca4 | 1.79 |
| F20 | 0.84 | 0.583 0.944 0.964 | 0.56 | Rb5 | 2.29 |
| F13 | 0.84 | 0.000 0.361 0.243 | 0.55 | Ca1 | 1.78 |
| F28 | 0.84 | 0.500 0.097 0.800 | 0.56 | Ca8 | 2.26 |
| F17 | 0.84 | 0.000 0.750 0.393 | 0.57 | Ca6 | 1.86 |
| F18 | 0.84 | 0.375 0.653 0.129 | 0.56 | Ca4 | 1.78 |
| F27 | 0.84 | 0.125 0.069 0.729 | 0.55 | Ca8 | 1.88 |

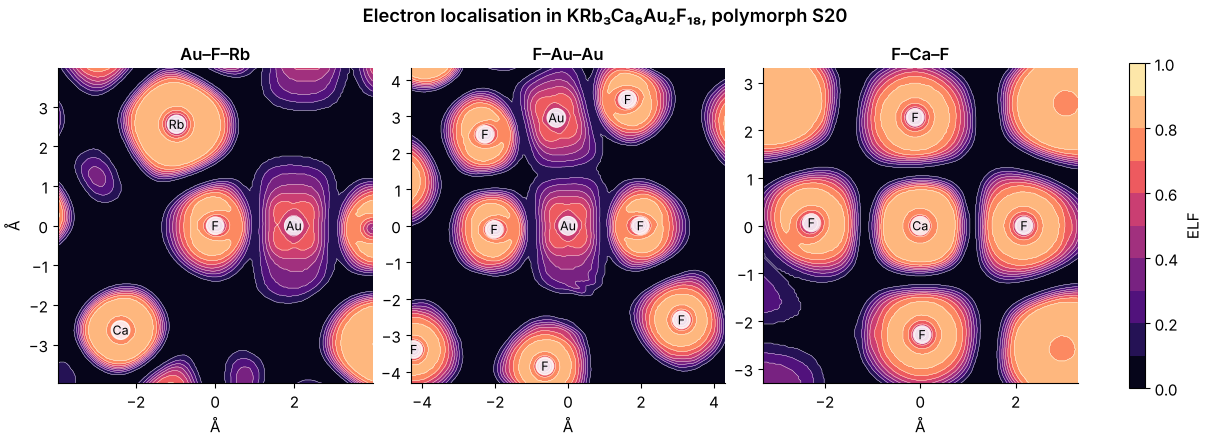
The electron localisation function of the valence electrons in planes through Au–F–Rb, F–Au–Au and F–Ca–F. Atoms within 0.35 Å of a plane are labelled, and values inside their cores mean nothing. Any specks or ragged edges where the density is low are numerical noise.

VASP averages an electron's electrostatic energy in the smooth density over a small sphere round each nucleus. Between atoms of one element, a lower energy tends to bind the core electrons more tightly. It isn't a core level, which also feels exchange and correlation, and the true shape of the atom's own shells inside its sphere. So calculated core levels can split by more or less. These are VASP's values in eV, with the atoms in order of atomic number.

```
 average (electrostatic) potential at core
       1-118.3767       2-120.0676       3-118.9553       4-118.5767       5-117.9316
       6-118.6246       7-119.0419       8-119.9357       9-118.5087      10-118.5143
      11-119.3911      12-118.6267      13-119.1635      14-119.7935      15-119.3360
      16-118.7751      17-119.1149      18-118.8067      19-120.0786      20-118.2902
      21-118.2794      22-118.4409      23-119.8236      24-118.2703      25-118.9646
      26-118.0429      27-118.4225      28-117.6428      29-118.4857      30-118.2453
      31-117.5971      32-119.9190      33-119.6699      34-118.8226      35-118.9856
      36-118.1348      37 -82.2363      38 -81.7603      39 -99.3949      40 -99.3001
      41 -99.6344      42 -99.1869      43 -99.4827      44 -99.4470      45 -99.3984
      46 -98.9753      47 -98.9032      48 -98.9766      49 -99.4748      50 -98.9182
      51 -57.0976      52 -57.0653      53 -57.3835      54 -56.9961      55 -57.0447
      56 -57.0192      57 -96.3339      58 -96.1074      59 -96.0469      60 -96.4339
```

| Site | Energy at the core (eV) | Below the element's mean (eV) | Madelung potential of the Bader charges (V) | Of the nominal charges (V) |
| --- | --- | --- | --- | --- |
| K1 | -82.236 | +0.24 | -9.09 | -11.32 |
| K2 | -81.760 | -0.24 | -9.86 | -12.47 |
| Rb1 | -57.098 | 0.00 | -8.07 | -9.67 |
| Rb2 | -57.065 | -0.04 | -8.19 | -9.63 |
| Rb3 | -57.383 | +0.28 | -7.42 | -8.40 |
| Rb4 | -56.996 | -0.10 | -8.00 | -8.97 |
| Rb5 | -57.045 | -0.06 | -7.87 | -9.18 |
| Rb6 | -57.019 | -0.08 | -8.54 | -10.46 |
| Ca1 | -99.395 | +0.14 | -16.12 | -19.88 |
| Ca2 | -99.300 | +0.04 | -16.94 | -20.64 |
| Ca3 | -99.634 | +0.38 | -15.95 | -19.36 |
| Ca4 | -99.187 | -0.07 | -16.14 | -19.26 |
| Ca5 | -99.483 | +0.22 | -15.75 | -18.64 |
| Ca6 | -99.447 | +0.19 | -15.86 | -19.11 |
| Ca7 | -99.398 | +0.14 | -16.82 | -20.72 |
| Ca8 | -98.975 | -0.28 | -17.03 | -20.48 |
| Ca9 | -98.903 | -0.35 | -17.77 | -21.68 |
| Ca10 | -98.977 | -0.28 | -16.60 | -19.44 |
| Ca11 | -99.475 | +0.22 | -15.89 | -19.15 |
| Ca12 | -98.918 | -0.34 | -16.69 | -20.21 |
| Au1 | -96.334 | +0.10 | -4.84 | -7.61 |
| Au2 | -96.107 | -0.12 | -6.12 | -8.93 |
| Au3 | -96.047 | -0.18 | -6.09 | -8.39 |
| Au4 | -96.434 | +0.20 | -5.07 | -8.41 |
| F1 | -118.377 | -0.45 | +9.27 | +11.11 |
| F2 | -120.068 | +1.24 | +7.76 | +11.41 |
| F3 | -118.955 | +0.13 | +9.70 | +11.27 |
| F4 | -118.577 | -0.25 | +8.97 | +10.28 |
| F5 | -117.932 | -0.89 | +7.87 | +8.45 |
| F6 | -118.625 | -0.20 | +8.91 | +10.18 |
| F7 | -119.042 | +0.22 | +9.74 | +11.65 |
| F8 | -119.936 | +1.11 | +6.97 | +9.88 |
| F9 | -118.509 | -0.32 | +8.69 | +9.55 |
| F10 | -118.514 | -0.31 | +9.03 | +10.31 |
| F11 | -119.391 | +0.57 | +10.47 | +12.42 |
| F12 | -118.627 | -0.20 | +8.70 | +9.48 |
| F13 | -119.163 | +0.34 | +9.60 | +10.81 |
| F14 | -119.793 | +0.97 | +6.64 | +9.78 |
| F15 | -119.336 | +0.51 | +5.73 | +9.28 |
| F16 | -118.775 | -0.05 | +9.36 | +10.79 |
| F17 | -119.115 | +0.29 | +9.80 | +11.54 |
| F18 | -118.807 | -0.02 | +9.35 | +11.56 |
| F19 | -120.079 | +1.25 | +7.61 | +10.89 |
| F20 | -118.290 | -0.53 | +9.03 | +10.41 |
| F21 | -118.279 | -0.54 | +8.28 | +9.21 |
| F22 | -118.441 | -0.38 | +8.76 | +11.14 |
| F23 | -119.824 | +1.00 | +6.80 | +10.21 |
| F24 | -118.270 | -0.55 | +8.57 | +9.92 |
| F25 | -118.965 | +0.14 | +9.64 | +11.93 |
| F26 | -118.043 | -0.78 | +7.87 | +8.66 |
| F27 | -118.422 | -0.40 | +8.27 | +9.31 |
| F28 | -117.643 | -1.18 | +7.66 | +8.34 |
| F29 | -118.486 | -0.34 | +8.77 | +10.19 |
| F30 | -118.245 | -0.58 | +7.64 | +8.08 |
| F31 | -117.597 | -1.23 | +7.16 | +7.39 |
| F32 | -119.919 | +1.10 | +7.12 | +10.67 |
| F33 | -119.670 | +0.85 | +6.05 | +8.89 |
| F34 | -118.823 | 0.00 | +9.49 | +11.29 |
| F35 | -118.986 | +0.16 | +9.41 | +10.82 |
| F36 | -118.135 | -0.69 | +8.26 | +9.76 |

The Madelung potentials are Ewald sums over point charges at the other nuclei. A higher one binds electrons more tightly, but it leaves out the atom's own charge and the shapes of its neighbours, so it need not follow small shifts. Their energy, E = ½ Σ qV, is -5.42 eV per atom with the Bader charges and -7.98 with the nominal ones.

## Thermal expansion and heat capacity of polymorph S20

The phonons here are calculated in the learned interatomic potential that was used for the structure search.

A harmonic crystal doesn't expand. A real one does because its frequencies change with strain, so that straining it can lower the phonons' free energy at the cost of some elastic energy. Two routes are taken. The first expands to first order about the static structure, which gives every direction. The second finds the least of the free energy over several volumes, which also gives the bulk modulus against temperature, but it keeps the static shape of the cell at each volume. Neither includes the change of frequency that the phonons' own amplitudes bring.

### Polymorph S20

The structure (Pm, 60 atoms) was taken from DFT and relaxed again in the learned potential, since phonons need a structure at rest in the forces that are used. Its volume went from 16.110 to 16.267 Å³ per atom, a change of 1.0%, and the furthest that an atom moved within the cell was 0.093 Å. The conventional cell is then a = 12.124, b = 3.544 and c = 22.732 Å, with α = 90.0°, β = 92.2° and γ = 90.0°.

The force constants come from moving each of the 60 atoms of the primitive cell by ±0.02 Å along three axes, in a supercell of 2760 atoms whose shortest repeat is 36.1 Å. On a mesh of 18×6×2 wave vectors, which avoids Γ, the frequencies reach 17.00 THz and average 6.70 THz. As interpolated, the lowest is imaginary, at 1.62i THz, and the 0.25% of the modes that are imaginary or under 0.1 THz are left out of every sum.

The softest interpolated modes were calculated again in supercells that hold their wave vectors, which are given in the conventional cell's reciprocal axes.

| q | Atoms in the supercell | Lowest mode as interpolated (THz) | Calculated directly (THz) |
| --- | --- | --- | --- |
| (−1/4, −1/2, −1/4) | 240 | 1.62i | 1.60i |
| (0, −1/2, 1/2) | 120 | 1.62i | 1.59i |

The mesh's modes are spread as follows, per atom of the crystal. Each mode is divided among the elements by their shares of its kinetic energy.

| Frequency (THz) | All | F | K | Ca | Rb | Au |
| --- | --- | --- | --- | --- | --- | --- |
| 0.00 to 0.57 | 0.0045 | 0.0010 | 0.0001 | 0.0006 | 0.0009 | 0.0019 |
| 0.57 to 1.13 | 0.0830 | 0.0132 | 0.0013 | 0.0045 | 0.0087 | 0.0553 |
| 1.13 to 1.70 | 0.1270 | 0.0233 | 0.0018 | 0.0089 | 0.0200 | 0.0729 |
| 1.70 to 2.27 | 0.1313 | 0.0309 | 0.0031 | 0.0133 | 0.0562 | 0.0278 |
| 2.27 to 2.83 | 0.1606 | 0.0397 | 0.0076 | 0.0183 | 0.0827 | 0.0123 |
| 2.83 to 3.40 | 0.1488 | 0.0452 | 0.0125 | 0.0250 | 0.0590 | 0.0070 |
| 3.40 to 3.97 | 0.1545 | 0.0682 | 0.0177 | 0.0382 | 0.0275 | 0.0029 |
| 3.97 to 4.53 | 0.1596 | 0.0850 | 0.0141 | 0.0441 | 0.0146 | 0.0018 |
| 4.53 to 5.10 | 0.1620 | 0.0963 | 0.0127 | 0.0416 | 0.0101 | 0.0013 |
| 5.10 to 5.67 | 0.1340 | 0.0761 | 0.0103 | 0.0409 | 0.0058 | 0.0009 |
| 5.67 to 6.23 | 0.1293 | 0.0856 | 0.0046 | 0.0339 | 0.0042 | 0.0011 |
| 6.23 to 6.80 | 0.1938 | 0.1519 | 0.0034 | 0.0312 | 0.0045 | 0.0027 |
| 6.80 to 7.37 | 0.1627 | 0.1258 | 0.0052 | 0.0286 | 0.0024 | 0.0007 |
| 7.37 to 7.93 | 0.1446 | 0.1093 | 0.0033 | 0.0307 | 0.0009 | 0.0003 |
| 7.93 to 8.50 | 0.1401 | 0.1131 | 0.0007 | 0.0256 | 0.0005 | 0.0002 |
| 8.50 to 9.07 | 0.1563 | 0.1233 | 0.0006 | 0.0315 | 0.0004 | 0.0004 |
| 9.07 to 9.63 | 0.1323 | 0.1001 | 0.0002 | 0.0316 | 0.0002 | 0.0001 |
| 9.63 to 10.20 | 0.1457 | 0.1076 | 0.0002 | 0.0376 | 0.0002 | 0.0001 |
| 10.20 to 10.77 | 0.1360 | 0.0989 | 0.0002 | 0.0366 | 0.0002 | 0.0001 |
| 10.77 to 11.33 | 0.0731 | 0.0522 | 0.0001 | 0.0206 | 0.0002 | 0.0001 |
| 11.33 to 11.90 | 0.0719 | 0.0551 | 0.0001 | 0.0164 | 0.0002 | 0.0001 |
| 11.90 to 12.47 | 0.0560 | 0.0403 | 0.0001 | 0.0154 | 0.0001 | 0.0000 |
| 12.47 to 13.03 | 0.0344 | 0.0214 | 0.0001 | 0.0128 | 0.0001 | 0.0000 |
| 13.03 to 13.60 | 0.0171 | 0.0099 | 0.0001 | 0.0071 | 0.0001 | 0.0000 |
| 13.60 to 14.17 | 0.0185 | 0.0180 | 0.0000 | 0.0005 | 0.0000 | 0.0001 |
| 14.17 to 14.73 | 0.0284 | 0.0279 | 0.0000 | 0.0004 | 0.0000 | 0.0001 |
| 14.73 to 15.30 | 0.0162 | 0.0158 | 0.0000 | 0.0002 | 0.0000 | 0.0001 |
| 15.30 to 15.87 | 0.0298 | 0.0259 | 0.0000 | 0.0002 | 0.0000 | 0.0037 |
| 15.87 to 16.44 | 0.0299 | 0.0258 | 0.0000 | 0.0002 | 0.0000 | 0.0039 |
| 16.44 to 17.00 | 0.0111 | 0.0095 | 0.0000 | 0.0002 | 0.0000 | 0.0014 |

#### Heat capacity and entropy

With x = hν/kT, a mode adds k·x²eˣ/(eˣ − 1)² to the heat capacity, k[x/(eˣ − 1) − ln(1 − e⁻ˣ)] to the entropy, and hν/2 + kT ln(1 − e⁻ˣ) to the free energy. These are averaged over the mesh, and given per atom. The mean square frequency is 58.20 THz², which corresponds to a Debye temperature of (h/k)·√(5⟨ν²⟩/3) = 473 K.

| T (K) | Free energy (meV) | Energy (meV) | Entropy (k) | Cv (k) | Cv (J/(g K)) |
| --- | --- | --- | --- | --- | --- |
| 0 | 41.56 | 41.56 | 0.0000 | 0.0000 | 0.0000 |
| 30 | 41.43 | 41.85 | 0.1633 | 0.3229 | 0.0633 |
| 40 | 41.24 | 42.20 | 0.2800 | 0.4975 | 0.0976 |
| 50 | 40.94 | 42.71 | 0.4102 | 0.6764 | 0.1327 |
| 75 | 39.68 | 44.64 | 0.7681 | 1.1133 | 0.2183 |
| 100 | 37.62 | 47.46 | 1.1424 | 1.4951 | 0.2932 |
| 125 | 34.76 | 51.03 | 1.5104 | 1.8017 | 0.3533 |
| 150 | 31.12 | 55.18 | 1.8607 | 2.0384 | 0.3998 |
| 200 | 21.71 | 64.71 | 2.4949 | 2.3574 | 0.4623 |
| 250 | 9.75 | 75.31 | 3.0431 | 2.5478 | 0.4997 |
| 300 | −4.41 | 86.56 | 3.5190 | 2.6668 | 0.5230 |
| 350 | −20.49 | 98.23 | 3.9363 | 2.7450 | 0.5383 |
| 400 | −38.27 | 110.18 | 4.3066 | 2.7987 | 0.5489 |
| 450 | −57.55 | 122.33 | 4.6386 | 2.8369 | 0.5564 |
| 500 | −78.19 | 134.61 | 4.9390 | 2.8650 | 0.5619 |
| 600 | −123.08 | 159.48 | 5.4650 | 2.9026 | 0.5692 |
| 700 | −172.16 | 184.60 | 5.9143 | 2.9258 | 0.5738 |
| 800 | −224.85 | 209.88 | 6.3060 | 2.9411 | 0.5768 |
| 900 | −280.71 | 235.27 | 6.6531 | 2.9517 | 0.5789 |
| 1000 | −339.41 | 260.74 | 6.9645 | 2.9594 | 0.5804 |

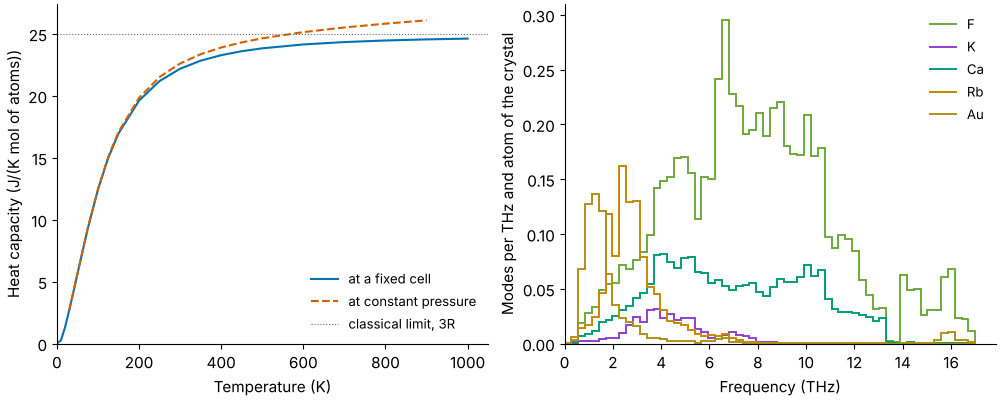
The lattice's heat capacity in S20 (left), and the density of the phonons from which it comes, divided among the elements by their shares of each mode's kinetic energy (right). The curve at constant pressure ends before the strain from warming passes 1.7% in the mean or 3% in one direction.

#### Stiffness

The cell was strained by ±0.6% in each of the six Voigt directions, with shears as engineering strains, and its atoms were relaxed each time. x, y and z are the Cartesian axes in which the conventional cell's unit vectors are a = (−1.000, 0.000, 0.000), b = (0.000, 1.000, 0.000), c = (0.039, 0.000, −0.999). Stresses are in GPa, and positive in tension.

| Strain | xx | yy | zz | yz | xz | xy | Energy (meV/atom) | Largest shift (Å) |
| --- | --- | --- | --- | --- | --- | --- | --- | --- |
| +xx | 0.448 | 0.179 | 0.185 | 0.000 | 0.013 | 0.000 | 0.139 | 0.024 |
| −xx | −0.467 | −0.188 | −0.194 | 0.000 | −0.013 | 0.000 | 0.143 | 0.023 |
| +yy | 0.180 | 0.557 | 0.190 | 0.000 | 0.000 | 0.000 | 0.172 | 0.013 |
| −yy | −0.187 | −0.574 | −0.198 | 0.000 | 0.000 | 0.000 | 0.176 | 0.013 |
| +zz | 0.184 | 0.189 | 0.444 | 0.000 | 0.008 | 0.000 | 0.138 | 0.035 |
| −zz | −0.194 | −0.199 | −0.460 | 0.000 | −0.007 | 0.000 | 0.141 | 0.037 |
| +yz | 0.000 | −0.001 | −0.001 | 0.120 | 0.000 | 0.023 | 0.038 | 0.025 |
| −yz | 0.000 | −0.001 | −0.001 | −0.120 | 0.000 | −0.023 | 0.038 | 0.025 |
| +xz | 0.012 | 0.000 | 0.007 | 0.000 | 0.108 | 0.000 | 0.033 | 0.015 |
| −xz | −0.014 | 0.000 | −0.007 | 0.000 | −0.109 | 0.000 | 0.035 | 0.015 |
| +xy | −0.001 | −0.001 | 0.001 | 0.023 | −0.001 | 0.108 | 0.035 | 0.055 |
| −xy | −0.001 | −0.001 | 0.001 | −0.023 | −0.001 | −0.108 | 0.035 | 0.055 |

Each column of the stiffness is the difference between two such stresses over 0.012. So C₁₁ = (0.448 − (−0.467))/0.012 = 76.2 GPa. Making the matrix symmetric and giving it the relaxed structure's symmetry changes no entry by more than 0.1 GPa.

| C (GPa) | xx | yy | zz | yz | xz | xy |
| --- | --- | --- | --- | --- | --- | --- |
| xx | 76.2 | 30.5 | 31.5 | 0.0 | 2.2 | 0.0 |
| yy | 30.5 | 94.3 | 32.3 | 0.0 | 0.0 | 0.0 |
| zz | 31.5 | 32.3 | 75.3 | 0.0 | 1.2 | 0.0 |
| yz | 0.0 | 0.0 | 0.0 | 20.1 | 0.0 | 3.8 |
| xz | 2.2 | 0.0 | 1.2 | 0.0 | 18.1 | 0.0 |
| xy | 0.0 | 0.0 | 0.0 | 3.8 | 0.0 | 18.0 |

Its least eigenvalue is 15.0 GPa, so it resists every strain. Its inverse is the compliance S, and one over the sum of S's upper left nine entries is the static bulk modulus under even pressure, 47.8 GPa.

#### Grüneisen parameters

The force constants were calculated again in each of the twelve strained cells. A mode with eigenvector e and angular frequency ω then has γᵢ = −⟨e|∂D/∂εᵢ|e⟩/(2ω²) = −∂ln ω/∂εᵢ, where D is the dynamical matrix, and its volume parameter is the mean of γ along x, y and z. The optical modes at Γ are these. Each tensor is given the relaxed structure's symmetry, since a supercell can have less. Modes within 0.005 THz share their mean. No separate long-range electric term is added to the phonons, so the splitting of longitudinal from transverse optical modes is missing at Γ and rough near it.

| Mode | THz | Mostly | γ xx | γ yy | γ zz | γ volume |
| --- | --- | --- | --- | --- | --- | --- |
| 4 | 0.59 | Au 58% | −2.41 | 2.37 | −5.25 | −1.77 |
| 5 | 0.83 | Au 48% | 1.38 | 1.24 | 0.33 | 0.99 |
| 6 | 0.87 | Au 36% | 1.24 | 5.63 | 0.72 | 2.53 |
| 7 | 0.95 | F 29% | 0.66 | 0.90 | −0.01 | 0.51 |
| 8 | 0.95 | Au 40% | 0.66 | 0.90 | −0.01 | 0.51 |
| 9 | 1.05 | Au 65% | 1.37 | 0.69 | −1.03 | 0.34 |
| 10 | 1.06 | Au 34% | 0.86 | 2.87 | 1.24 | 1.66 |
| 11 | 1.28 | Au 57% | 1.59 | 0.76 | 1.38 | 1.25 |
| 12 | 1.29 | Au 59% | 1.59 | 0.76 | 1.38 | 1.25 |
| 13 | 1.38 | Au 65% | 0.70 | 1.25 | 0.91 | 0.95 |
| 14 | 1.46 | Au 64% | 1.54 | 1.17 | 1.57 | 1.43 |
| 15 | 1.46 | Rb 59% | 1.54 | 1.17 | 1.57 | 1.43 |
| 16 | 1.55 | Au 45% | 2.45 | 0.50 | 1.68 | 1.54 |
| 17 | 1.59 | Rb 36% | 0.91 | 0.82 | 1.23 | 0.99 |
| 18 | 1.67 | Rb 39% | 1.97 | 0.57 | 0.18 | 0.91 |
| 19 | 1.80 | Rb 54% | 2.04 | 1.98 | 1.99 | 2.00 |
| 20 | 1.84 | Rb 34% | 1.23 | 0.79 | 0.14 | 0.72 |
| 21 | 1.86 | Rb 31% | 1.72 | 0.88 | 1.35 | 1.32 |
| 22 | 1.93 | Rb 40% | 1.73 | 1.89 | 2.02 | 1.88 |
| 23 | 1.99 | F 34% | 2.78 | 0.97 | 1.09 | 1.62 |
| 24 | 2.02 | Rb 34% | 1.83 | 1.41 | 1.59 | 1.61 |
| 25 | 2.06 | Rb 45% | 1.29 | 1.08 | 1.20 | 1.19 |
| 26 | 2.10 | Rb 42% | 0.30 | 1.68 | 2.30 | 1.43 |
| 27 | 2.17 | Rb 41% | 1.98 | 1.18 | 0.42 | 1.19 |
| 28 | 2.25 | Rb 78% | 2.19 | 2.97 | 4.23 | 3.13 |
| 29 | 2.29 | Rb 29% | 1.17 | 0.53 | 0.38 | 0.69 |
| 30 | 2.32 | Rb 31% | 1.82 | 1.07 | 1.41 | 1.43 |
| 31 | 2.47 | Rb 50% | 0.92 | 0.84 | 1.54 | 1.10 |
| 32 | 2.59 | Rb 44% | 1.93 | 1.29 | 1.04 | 1.42 |
| 33 | 2.62 | Rb 30% | 2.39 | 2.09 | 2.48 | 2.32 |
| 34 | 2.64 | F 37% | 2.76 | 0.69 | 1.47 | 1.64 |
| 35 | 2.65 | Ca 30% | 1.64 | 1.25 | 2.10 | 1.66 |
| 36 | 2.71 | Rb 36% | 1.26 | 0.80 | 0.59 | 0.88 |
| 37 | 2.78 | Ca 34% | 1.51 | 0.95 | 1.47 | 1.31 |
| 38 | 2.79 | F 36% | 1.77 | 1.19 | 1.07 | 1.34 |
| 39 | 2.87 | F 28% | 1.27 | 1.67 | 1.92 | 1.62 |
| 40 | 2.91 | Ca 30% | 1.20 | 1.84 | 1.91 | 1.65 |
| 41 | 2.95 | Rb 59% | 1.61 | 1.00 | 0.30 | 0.97 |
| 42 | 3.02 | F 45% | 1.28 | 0.96 | 1.00 | 1.08 |
| 43 | 3.12 | F 62% | 1.25 | 1.63 | 0.69 | 1.19 |
| 44 | 3.14 | F 37% | 1.29 | 1.14 | 1.65 | 1.36 |
| 45 | 3.24 | F 46% | 0.91 | 1.21 | 1.40 | 1.18 |
| 46 | 3.32 | Ca 53% | 0.62 | −0.11 | 0.97 | 0.50 |
| 47 | 3.34 | Rb 65% | 1.55 | 1.34 | 1.92 | 1.60 |
| 48 | 3.44 | Ca 50% | 1.25 | 0.92 | 1.39 | 1.19 |
| 49 | 3.53 | F 39% | 1.79 | 1.01 | 1.59 | 1.46 |
| 50 | 3.54 | F 48% | 0.89 | 1.07 | 0.97 | 0.97 |
| 51 | 3.58 | F 29% | 1.36 | 1.43 | 1.24 | 1.34 |
| 52 | 3.63 | Ca 54% | 0.65 | 0.45 | 0.69 | 0.60 |
| 53 | 3.66 | Ca 35% | 1.29 | 1.16 | 1.70 | 1.39 |
| 54 | 3.85 | F 40% | 2.10 | 1.27 | 1.85 | 1.74 |
| 55 | 3.90 | F 48% | 1.21 | 1.31 | 1.42 | 1.32 |
| 56 | 3.92 | Ca 61% | 0.28 | −0.14 | 0.63 | 0.26 |
| 57 | 3.97 | F 90% | 2.59 | 1.40 | 2.74 | 2.24 |
| 58 | 3.98 | F 47% | 1.14 | 1.09 | 0.73 | 0.99 |
| 59 | 4.07 | F 42% | 2.55 | 0.71 | 0.84 | 1.36 |
| 60 | 4.18 | F 55% | 1.89 | 1.26 | 1.25 | 1.47 |
| 61 | 4.35 | F 52% | 1.67 | 1.53 | 2.43 | 1.88 |
| 62 | 4.42 | F 48% | 2.09 | 1.40 | 1.70 | 1.73 |
| 63 | 4.53 | F 52% | 2.26 | 1.43 | 1.67 | 1.78 |
| 64 | 4.54 | F 53% | 1.59 | 1.31 | 1.12 | 1.34 |
| 65 | 4.58 | F 50% | 1.96 | 1.47 | 1.59 | 1.67 |
| 66 | 4.63 | F 62% | 1.51 | 1.20 | 1.75 | 1.48 |
| 67 | 4.70 | F 47% | 1.99 | 1.62 | 1.89 | 1.83 |
| 68 | 4.76 | F 53% | 1.81 | 1.10 | 1.24 | 1.38 |
| 69 | 4.81 | F 64% | 1.54 | 1.60 | 2.29 | 1.81 |
| 70 | 4.83 | F 71% | 1.84 | 3.94 | 2.46 | 2.75 |
| 71 | 4.91 | F 74% | 1.29 | 0.90 | 0.86 | 1.02 |
| 72 | 4.95 | F 65% | 2.44 | 1.52 | 1.95 | 1.97 |
| 73 | 4.99 | F 58% | 1.50 | 1.34 | 1.42 | 1.42 |
| 74 | 5.01 | F 70% | 2.26 | 1.74 | 2.78 | 2.26 |
| 75 | 5.02 | F 70% | 2.66 | 1.28 | 2.74 | 2.23 |
| 76 | 5.14 | F 73% | 1.05 | 1.18 | 1.22 | 1.15 |
| 77 | 5.27 | F 63% | 1.28 | 1.11 | 1.31 | 1.24 |
| 78 | 5.41 | F 74% | 1.42 | 1.48 | 1.39 | 1.43 |
| 79 | 5.41 | F 50% | 1.42 | 1.48 | 1.39 | 1.43 |
| 80 | 5.46 | F 50% | 1.52 | 1.41 | 1.46 | 1.46 |
| 81 | 5.56 | F 63% | 1.00 | 1.06 | 1.31 | 1.13 |
| 82 | 5.68 | F 82% | 1.53 | 2.32 | 1.28 | 1.71 |
| 83 | 5.84 | F 55% | 2.48 | 1.03 | 1.43 | 1.65 |
| 84 | 5.88 | F 91% | 1.59 | 1.35 | 2.97 | 1.97 |
| 85 | 5.91 | F 89% | 0.70 | 0.96 | 0.94 | 0.87 |
| 86 | 5.98 | F 91% | 1.47 | 1.11 | 2.97 | 1.85 |
| 87 | 5.99 | F 61% | 2.36 | 1.26 | 1.70 | 1.77 |
| 88 | 6.16 | F 65% | 1.57 | 1.41 | 1.74 | 1.57 |
| 89 | 6.17 | F 65% | 1.84 | 1.06 | 1.50 | 1.47 |
| 90 | 6.32 | F 81% | 1.49 | 0.91 | 1.20 | 1.20 |
| 91 | 6.32 | F 92% | 1.49 | 0.91 | 1.20 | 1.20 |
| 92 | 6.41 | F 95% | 1.09 | 1.98 | 0.48 | 1.18 |
| 93 | 6.43 | F 64% | 1.07 | 0.93 | 1.13 | 1.05 |
| 94 | 6.59 | F 85% | 2.90 | 0.93 | 1.65 | 1.83 |
| 95 | 6.60 | F 81% | 1.15 | 0.82 | 1.21 | 1.06 |
| 96 | 6.63 | F 84% | 2.19 | 0.70 | 1.45 | 1.45 |
| 97 | 6.66 | F 78% | 1.33 | 1.40 | 2.08 | 1.60 |
| 98 | 6.74 | F 68% | 1.06 | 0.94 | 1.60 | 1.20 |
| 99 | 6.83 | F 77% | 1.52 | 0.89 | 1.68 | 1.36 |
| 100 | 6.99 | F 82% | 1.16 | 1.24 | 1.44 | 1.28 |
| 101 | 7.05 | F 87% | 1.31 | 1.98 | 1.90 | 1.73 |
| 102 | 7.15 | F 76% | 1.98 | 1.25 | 1.78 | 1.67 |
| 103 | 7.20 | F 89% | 1.40 | 2.01 | 1.38 | 1.60 |
| 104 | 7.20 | F 79% | 1.40 | 2.01 | 1.38 | 1.60 |
| 105 | 7.30 | F 78% | 1.44 | 1.03 | 0.99 | 1.15 |
| 106 | 7.32 | F 85% | 1.23 | 1.55 | 1.63 | 1.47 |
| 107 | 7.46 | F 71% | 1.59 | 1.36 | 1.90 | 1.62 |
| 108 | 7.51 | F 76% | 1.46 | 1.64 | 1.37 | 1.49 |
| 109 | 7.65 | F 72% | 1.50 | 1.54 | 1.36 | 1.47 |
| 110 | 7.71 | F 75% | 1.71 | 1.79 | 1.28 | 1.59 |
| 111 | 7.77 | F 70% | 1.61 | 1.47 | 1.32 | 1.47 |
| 112 | 7.78 | F 95% | 0.33 | 2.34 | 2.50 | 1.72 |
| 113 | 7.83 | F 60% | 1.22 | 3.50 | 1.33 | 2.02 |
| 114 | 7.85 | F 71% | 1.64 | 1.58 | 2.04 | 1.75 |
| 115 | 8.00 | F 97% | 0.50 | 2.44 | 2.36 | 1.77 |
| 116 | 8.06 | F 73% | 1.31 | 1.57 | 1.72 | 1.54 |
| 117 | 8.14 | F 73% | 1.01 | 2.77 | 0.67 | 1.48 |
| 118 | 8.17 | F 86% | 1.15 | 1.01 | 1.34 | 1.17 |
| 119 | 8.19 | F 91% | 1.28 | 1.91 | 0.52 | 1.24 |
| 120 | 8.42 | F 85% | 1.34 | 1.33 | 1.15 | 1.28 |
| 121 | 8.47 | F 97% | 0.91 | 2.06 | 0.37 | 1.11 |
| 122 | 8.50 | F 97% | 1.41 | 1.98 | 0.76 | 1.38 |
| 123 | 8.50 | F 75% | 1.41 | 1.98 | 0.76 | 1.38 |
| 124 | 8.63 | F 60% | 1.42 | 1.43 | 0.87 | 1.24 |
| 125 | 8.66 | F 74% | 1.73 | 1.32 | 1.51 | 1.52 |
| 126 | 8.72 | F 77% | 1.14 | 1.25 | 1.16 | 1.18 |
| 127 | 8.78 | F 91% | 1.36 | 2.20 | 0.68 | 1.41 |
| 128 | 8.82 | F 83% | 1.50 | 1.02 | 0.87 | 1.13 |
| 129 | 9.05 | F 85% | 1.11 | 0.80 | 0.73 | 0.88 |
| 130 | 9.11 | F 74% | 0.96 | 0.94 | 0.84 | 0.91 |
| 131 | 9.14 | F 88% | 1.38 | 1.80 | 0.54 | 1.24 |
| 132 | 9.20 | F 85% | 1.27 | 1.10 | 1.26 | 1.21 |
| 133 | 9.25 | F 85% | 1.61 | 2.10 | 0.46 | 1.39 |
| 134 | 9.28 | F 55% | 1.06 | 1.10 | 1.42 | 1.20 |
| 135 | 9.41 | F 78% | 0.96 | 1.16 | 1.12 | 1.08 |
| 136 | 9.55 | F 68% | 0.98 | 1.33 | 0.82 | 1.05 |
| 137 | 9.58 | F 61% | 0.50 | 2.71 | 2.38 | 1.87 |
| 138 | 9.60 | F 63% | 0.44 | 2.72 | 2.56 | 1.91 |
| 139 | 9.65 | F 87% | 1.48 | 1.04 | 1.47 | 1.33 |
| 140 | 9.67 | F 76% | 1.27 | 1.51 | 0.91 | 1.23 |
| 141 | 9.67 | F 69% | 1.27 | 1.51 | 0.91 | 1.23 |
| 142 | 9.76 | F 80% | 1.26 | 1.15 | 0.39 | 0.93 |
| 143 | 9.82 | F 68% | 0.95 | 2.11 | 0.41 | 1.15 |
| 144 | 9.93 | F 67% | 1.08 | 2.71 | 0.38 | 1.39 |
| 145 | 9.97 | F 85% | 0.92 | 1.33 | 0.83 | 1.03 |
| 146 | 9.99 | F 73% | 0.53 | 1.85 | 0.40 | 0.93 |
| 147 | 10.04 | F 75% | 0.88 | 1.94 | 0.48 | 1.10 |
| 148 | 10.11 | F 93% | 0.91 | 1.35 | 0.65 | 0.97 |
| 149 | 10.21 | F 60% | 1.67 | 2.21 | 0.11 | 1.33 |
| 150 | 10.25 | F 72% | 1.20 | 1.27 | 1.32 | 1.26 |
| 151 | 10.47 | F 86% | 0.63 | 1.28 | 1.58 | 1.17 |
| 152 | 10.53 | F 69% | 0.98 | 1.27 | 1.19 | 1.15 |
| 153 | 10.56 | F 74% | 0.87 | 1.35 | 0.88 | 1.03 |
| 154 | 10.59 | F 70% | 1.86 | 2.03 | 0.90 | 1.60 |
| 155 | 10.63 | F 75% | 0.85 | 1.26 | 0.81 | 0.97 |
| 156 | 10.87 | F 72% | 1.21 | 1.10 | 0.95 | 1.09 |
| 157 | 10.93 | F 77% | 1.23 | 1.39 | 0.43 | 1.02 |
| 158 | 10.96 | F 69% | 0.75 | 1.63 | 1.36 | 1.25 |
| 159 | 11.06 | F 58% | 0.86 | 1.47 | 0.54 | 0.96 |
| 160 | 11.11 | F 72% | 1.00 | 1.32 | 1.29 | 1.20 |
| 161 | 11.25 | F 87% | 0.86 | 1.16 | 1.68 | 1.24 |
| 162 | 11.47 | F 79% | 1.01 | 1.34 | 1.68 | 1.34 |
| 163 | 11.73 | F 77% | 1.20 | 0.73 | 1.05 | 0.99 |
| 164 | 11.84 | F 73% | 1.33 | 0.80 | 1.12 | 1.08 |
| 165 | 11.90 | F 82% | 1.34 | 0.75 | 0.79 | 0.96 |
| 166 | 12.13 | F 76% | 0.97 | 0.92 | 1.03 | 0.97 |
| 167 | 12.18 | F 66% | 1.01 | 0.85 | 0.69 | 0.85 |
| 168 | 12.56 | F 64% | 1.04 | 1.44 | 1.02 | 1.17 |
| 169 | 12.82 | F 62% | 1.02 | 1.32 | 0.86 | 1.07 |
| 170 | 12.84 | F 64% | 1.05 | 1.15 | 0.87 | 1.02 |
| 171 | 13.10 | F 57% | 0.91 | 0.87 | 0.92 | 0.90 |
| 172 | 13.29 | F 61% | 1.15 | 0.76 | 0.71 | 0.87 |
| 173 | 14.32 | F 98% | 0.14 | 0.07 | 0.59 | 0.27 |
| 174 | 14.43 | F 98% | 0.20 | 0.12 | 0.57 | 0.29 |
| 175 | 15.30 | F 99% | 0.35 | 0.20 | 0.67 | 0.40 |
| 176 | 15.39 | F 95% | 0.39 | 0.36 | 0.85 | 0.53 |
| 177 | 15.86 | F 85% | 0.30 | 0.16 | 0.67 | 0.38 |
| 178 | 16.20 | F 88% | 0.29 | 0.28 | 0.54 | 0.37 |
| 179 | 16.44 | F 85% | 0.29 | 0.18 | 0.53 | 0.34 |
| 180 | 17.00 | F 86% | 0.34 | 0.25 | 0.52 | 0.37 |

Over the whole mesh, with the branches numbered by frequency at each wave vector:

| Branch | Range (THz) | Mean γ | Its standard deviation | Heat capacity at 300 K (k) | Mostly |
| --- | --- | --- | --- | --- | --- |
| 1 | 1.62i to 0.78 | 0.31 | 1.98 | 0.546 | F 33% |
| 2 | 0.36 to 0.88 | −2.95 | 2.56 | 0.999 | Au 68% |
| 3 | 0.50 to 0.98 | −2.66 | 3.27 | 0.998 | Au 73% |
| 4 | 0.59 to 1.10 | −0.88 | 1.44 | 0.998 | Au 69% |
| 5 | 0.65 to 1.16 | −0.19 | 1.69 | 0.998 | Au 69% |
| 6 | 0.87 to 1.22 | 0.15 | 1.05 | 0.997 | Au 73% |
| 7 | 0.96 to 1.37 | 1.23 | 0.50 | 0.997 | Au 68% |
| 8 | 1.02 to 1.48 | 0.83 | 0.35 | 0.996 | Au 65% |
| 9 | 1.08 to 1.55 | 1.03 | 0.42 | 0.996 | Au 63% |
| 10 | 1.13 to 1.65 | 0.71 | 0.43 | 0.995 | Au 57% |
| 11 | 1.25 to 1.70 | 0.98 | 0.31 | 0.995 | Au 64% |
| 12 | 1.28 to 1.79 | 0.96 | 0.33 | 0.995 | Au 55% |
| 13 | 1.34 to 1.80 | 1.46 | 0.56 | 0.994 | Rb 49% |
| 14 | 1.42 to 1.91 | 0.85 | 0.36 | 0.994 | Rb 38% |
| 15 | 1.43 to 1.94 | 0.56 | 0.50 | 0.993 | Rb 51% |
| 16 | 1.52 to 2.01 | 0.63 | 0.39 | 0.993 | Rb 46% |
| 17 | 1.60 to 2.14 | 0.69 | 0.31 | 0.992 | Rb 32% |
| 18 | 1.64 to 2.23 | 0.81 | 0.31 | 0.991 | Rb 37% |
| 19 | 1.72 to 2.35 | 1.13 | 0.20 | 0.991 | Rb 57% |
| 20 | 1.77 to 2.39 | 1.06 | 0.18 | 0.990 | Rb 53% |
| 21 | 1.82 to 2.46 | 1.21 | 0.21 | 0.989 | Rb 55% |
| 22 | 1.89 to 2.49 | 1.18 | 0.23 | 0.989 | Rb 53% |
| 23 | 1.96 to 2.52 | 1.28 | 0.28 | 0.988 | Rb 58% |
| 24 | 2.03 to 2.74 | 1.22 | 0.36 | 0.988 | Rb 48% |
| 25 | 2.08 to 2.81 | 1.23 | 0.43 | 0.987 | Rb 50% |
| 26 | 2.13 to 2.84 | 1.24 | 0.27 | 0.986 | Rb 50% |
| 27 | 2.18 to 2.88 | 1.37 | 0.37 | 0.986 | Rb 58% |
| 28 | 2.24 to 2.91 | 1.32 | 0.52 | 0.985 | Rb 54% |
| 29 | 2.28 to 2.97 | 1.05 | 0.45 | 0.985 | Rb 50% |
| 30 | 2.37 to 3.06 | 0.98 | 0.51 | 0.984 | Rb 46% |
| 31 | 2.45 to 3.09 | 1.18 | 0.34 | 0.983 | Rb 45% |
| 32 | 2.49 to 3.17 | 1.25 | 0.29 | 0.983 | Rb 48% |
| 33 | 2.54 to 3.22 | 1.36 | 0.30 | 0.982 | Rb 48% |
| 34 | 2.57 to 3.34 | 1.40 | 0.21 | 0.981 | Rb 44% |
| 35 | 2.68 to 3.41 | 1.26 | 0.23 | 0.980 | Rb 44% |
| 36 | 2.73 to 3.50 | 1.26 | 0.32 | 0.979 | Rb 35% |
| 37 | 2.76 to 3.52 | 1.44 | 0.23 | 0.978 | F 32% |
| 38 | 2.82 to 3.73 | 1.26 | 0.25 | 0.977 | F 37% |
| 39 | 2.88 to 3.86 | 1.23 | 0.20 | 0.976 | F 42% |
| 40 | 2.92 to 3.92 | 1.15 | 0.21 | 0.975 | F 43% |
| 41 | 2.96 to 3.94 | 1.23 | 0.20 | 0.974 | F 45% |
| 42 | 2.99 to 4.00 | 1.13 | 0.22 | 0.974 | F 44% |
| 43 | 3.08 to 4.04 | 1.12 | 0.25 | 0.973 | F 46% |
| 44 | 3.13 to 4.11 | 1.19 | 0.25 | 0.972 | F 45% |
| 45 | 3.15 to 4.15 | 1.18 | 0.28 | 0.971 | F 45% |
| 46 | 3.21 to 4.18 | 1.13 | 0.28 | 0.970 | F 45% |
| 47 | 3.34 to 4.22 | 1.13 | 0.28 | 0.969 | F 48% |
| 48 | 3.39 to 4.26 | 1.17 | 0.27 | 0.969 | F 46% |
| 49 | 3.51 to 4.28 | 1.25 | 0.20 | 0.968 | F 46% |
| 50 | 3.56 to 4.33 | 1.24 | 0.20 | 0.967 | F 46% |
| 51 | 3.60 to 4.38 | 1.25 | 0.21 | 0.966 | F 46% |
| 52 | 3.68 to 4.43 | 1.21 | 0.22 | 0.965 | F 48% |
| 53 | 3.72 to 4.49 | 1.16 | 0.24 | 0.964 | F 51% |
| 54 | 3.79 to 4.53 | 1.22 | 0.19 | 0.963 | F 52% |
| 55 | 3.86 to 4.56 | 1.35 | 0.14 | 0.962 | F 56% |
| 56 | 3.91 to 4.61 | 1.28 | 0.20 | 0.961 | F 56% |
| 57 | 3.97 to 4.67 | 1.33 | 0.23 | 0.960 | F 59% |
| 58 | 4.01 to 4.70 | 1.40 | 0.15 | 0.959 | F 60% |
| 59 | 4.06 to 4.82 | 1.36 | 0.21 | 0.958 | F 57% |
| 60 | 4.15 to 4.89 | 1.47 | 0.21 | 0.956 | F 53% |
| 61 | 4.25 to 4.97 | 1.50 | 0.21 | 0.955 | F 52% |
| 62 | 4.29 to 5.03 | 1.48 | 0.20 | 0.954 | F 55% |
| 63 | 4.33 to 5.07 | 1.46 | 0.19 | 0.953 | F 57% |
| 64 | 4.34 to 5.12 | 1.42 | 0.25 | 0.952 | F 56% |
| 65 | 4.46 to 5.17 | 1.36 | 0.22 | 0.951 | F 58% |
| 66 | 4.52 to 5.23 | 1.29 | 0.24 | 0.949 | F 57% |
| 67 | 4.67 to 5.26 | 1.33 | 0.27 | 0.948 | F 58% |
| 68 | 4.75 to 5.30 | 1.31 | 0.21 | 0.947 | F 57% |
| 69 | 4.80 to 5.36 | 1.29 | 0.25 | 0.946 | F 58% |
| 70 | 4.86 to 5.38 | 1.33 | 0.34 | 0.945 | F 62% |
| 71 | 4.89 to 5.47 | 1.35 | 0.30 | 0.944 | F 58% |
| 72 | 4.94 to 5.54 | 1.46 | 0.26 | 0.942 | F 59% |
| 73 | 5.00 to 5.66 | 1.47 | 0.29 | 0.941 | F 60% |
| 74 | 5.02 to 5.74 | 1.47 | 0.31 | 0.939 | F 60% |
| 75 | 5.04 to 5.79 | 1.40 | 0.31 | 0.938 | F 59% |
| 76 | 5.12 to 5.83 | 1.43 | 0.15 | 0.936 | F 61% |
| 77 | 5.19 to 5.92 | 1.34 | 0.13 | 0.935 | F 61% |
| 78 | 5.36 to 5.99 | 1.39 | 0.17 | 0.933 | F 64% |
| 79 | 5.44 to 6.07 | 1.43 | 0.18 | 0.931 | F 61% |
| 80 | 5.48 to 6.15 | 1.34 | 0.16 | 0.930 | F 60% |
| 81 | 5.54 to 6.30 | 1.45 | 0.19 | 0.927 | F 62% |
| 82 | 5.74 to 6.33 | 1.41 | 0.26 | 0.925 | F 70% |
| 83 | 5.85 to 6.36 | 1.32 | 0.25 | 0.923 | F 72% |
| 84 | 5.88 to 6.40 | 1.41 | 0.19 | 0.922 | F 75% |
| 85 | 5.91 to 6.44 | 1.41 | 0.24 | 0.921 | F 75% |
| 86 | 5.92 to 6.49 | 1.38 | 0.23 | 0.920 | F 75% |
| 87 | 5.98 to 6.55 | 1.57 | 0.25 | 0.919 | F 76% |
| 88 | 6.06 to 6.58 | 1.48 | 0.20 | 0.917 | F 74% |
| 89 | 6.19 to 6.62 | 1.37 | 0.10 | 0.916 | F 78% |
| 90 | 6.25 to 6.68 | 1.41 | 0.13 | 0.915 | F 79% |
| 91 | 6.32 to 6.71 | 1.22 | 0.22 | 0.913 | F 82% |
| 92 | 6.40 to 6.75 | 1.28 | 0.12 | 0.912 | F 80% |
| 93 | 6.44 to 6.78 | 1.28 | 0.15 | 0.911 | F 78% |
| 94 | 6.52 to 6.84 | 1.33 | 0.15 | 0.910 | F 78% |
| 95 | 6.57 to 6.89 | 1.41 | 0.15 | 0.909 | F 79% |
| 96 | 6.60 to 6.94 | 1.39 | 0.13 | 0.908 | F 80% |
| 97 | 6.63 to 6.97 | 1.44 | 0.13 | 0.906 | F 79% |
| 98 | 6.69 to 7.01 | 1.38 | 0.11 | 0.905 | F 78% |
| 99 | 6.82 to 7.05 | 1.42 | 0.11 | 0.904 | F 78% |
| 100 | 6.91 to 7.14 | 1.38 | 0.14 | 0.901 | F 78% |
| 101 | 6.94 to 7.19 | 1.41 | 0.12 | 0.900 | F 77% |
| 102 | 7.01 to 7.22 | 1.43 | 0.16 | 0.899 | F 77% |
| 103 | 7.09 to 7.27 | 1.39 | 0.17 | 0.897 | F 79% |
| 104 | 7.16 to 7.32 | 1.28 | 0.13 | 0.895 | F 77% |
| 105 | 7.22 to 7.42 | 1.32 | 0.16 | 0.893 | F 76% |
| 106 | 7.28 to 7.51 | 1.37 | 0.14 | 0.892 | F 78% |
| 107 | 7.33 to 7.55 | 1.30 | 0.14 | 0.890 | F 75% |
| 108 | 7.36 to 7.68 | 1.43 | 0.14 | 0.888 | F 74% |
| 109 | 7.48 to 7.74 | 1.45 | 0.12 | 0.886 | F 76% |
| 110 | 7.53 to 7.77 | 1.41 | 0.19 | 0.884 | F 75% |
| 111 | 7.57 to 7.80 | 1.43 | 0.19 | 0.883 | F 76% |
| 112 | 7.61 to 7.88 | 1.47 | 0.17 | 0.881 | F 77% |
| 113 | 7.66 to 7.95 | 1.44 | 0.24 | 0.879 | F 76% |
| 114 | 7.74 to 8.00 | 1.39 | 0.23 | 0.878 | F 75% |
| 115 | 7.82 to 8.05 | 1.40 | 0.21 | 0.875 | F 78% |
| 116 | 7.87 to 8.13 | 1.39 | 0.17 | 0.873 | F 79% |
| 117 | 8.00 to 8.18 | 1.33 | 0.15 | 0.871 | F 82% |
| 118 | 8.06 to 8.25 | 1.27 | 0.15 | 0.869 | F 83% |
| 119 | 8.09 to 8.32 | 1.30 | 0.15 | 0.868 | F 80% |
| 120 | 8.16 to 8.43 | 1.33 | 0.16 | 0.866 | F 82% |
| 121 | 8.23 to 8.49 | 1.28 | 0.17 | 0.863 | F 79% |
| 122 | 8.34 to 8.53 | 1.26 | 0.15 | 0.861 | F 82% |
| 123 | 8.37 to 8.57 | 1.34 | 0.20 | 0.859 | F 79% |
| 124 | 8.43 to 8.68 | 1.34 | 0.14 | 0.858 | F 79% |
| 125 | 8.50 to 8.73 | 1.35 | 0.17 | 0.856 | F 80% |
| 126 | 8.58 to 8.77 | 1.36 | 0.10 | 0.854 | F 80% |
| 127 | 8.65 to 8.83 | 1.33 | 0.06 | 0.852 | F 79% |
| 128 | 8.72 to 8.91 | 1.35 | 0.10 | 0.850 | F 80% |
| 129 | 8.78 to 9.02 | 1.37 | 0.15 | 0.848 | F 79% |
| 130 | 8.81 to 9.12 | 1.34 | 0.12 | 0.846 | F 80% |
| 131 | 8.85 to 9.16 | 1.37 | 0.09 | 0.845 | F 77% |
| 132 | 8.92 to 9.18 | 1.34 | 0.10 | 0.843 | F 76% |
| 133 | 8.95 to 9.26 | 1.29 | 0.12 | 0.840 | F 74% |
| 134 | 9.01 to 9.31 | 1.39 | 0.15 | 0.838 | F 77% |
| 135 | 9.11 to 9.40 | 1.37 | 0.12 | 0.836 | F 77% |
| 136 | 9.17 to 9.56 | 1.33 | 0.20 | 0.833 | F 74% |
| 137 | 9.23 to 9.62 | 1.34 | 0.11 | 0.831 | F 77% |
| 138 | 9.31 to 9.65 | 1.31 | 0.13 | 0.829 | F 77% |
| 139 | 9.38 to 9.69 | 1.28 | 0.11 | 0.827 | F 75% |
| 140 | 9.43 to 9.75 | 1.24 | 0.15 | 0.825 | F 76% |
| 141 | 9.47 to 9.84 | 1.24 | 0.11 | 0.823 | F 76% |
| 142 | 9.59 to 9.89 | 1.28 | 0.10 | 0.820 | F 73% |
| 143 | 9.61 to 9.96 | 1.27 | 0.10 | 0.818 | F 73% |
| 144 | 9.72 to 10.05 | 1.27 | 0.08 | 0.815 | F 72% |
| 145 | 9.77 to 10.09 | 1.27 | 0.13 | 0.814 | F 72% |
| 146 | 9.90 to 10.13 | 1.25 | 0.10 | 0.811 | F 75% |
| 147 | 9.98 to 10.19 | 1.22 | 0.09 | 0.809 | F 75% |
| 148 | 10.03 to 10.22 | 1.27 | 0.10 | 0.807 | F 73% |
| 149 | 10.09 to 10.32 | 1.25 | 0.09 | 0.805 | F 73% |
| 150 | 10.14 to 10.45 | 1.32 | 0.12 | 0.802 | F 74% |
| 151 | 10.21 to 10.50 | 1.24 | 0.16 | 0.800 | F 71% |
| 152 | 10.27 to 10.56 | 1.30 | 0.20 | 0.798 | F 74% |
| 153 | 10.36 to 10.61 | 1.38 | 0.18 | 0.795 | F 74% |
| 154 | 10.40 to 10.67 | 1.25 | 0.13 | 0.793 | F 72% |
| 155 | 10.51 to 10.79 | 1.28 | 0.18 | 0.791 | F 73% |
| 156 | 10.55 to 10.90 | 1.21 | 0.12 | 0.788 | F 73% |
| 157 | 10.60 to 10.95 | 1.26 | 0.16 | 0.787 | F 73% |
| 158 | 10.73 to 10.99 | 1.22 | 0.09 | 0.782 | F 70% |
| 159 | 10.79 to 11.22 | 1.18 | 0.10 | 0.778 | F 70% |
| 160 | 10.83 to 11.37 | 1.19 | 0.06 | 0.773 | F 72% |
| 161 | 10.96 to 11.53 | 1.14 | 0.08 | 0.768 | F 74% |
| 162 | 11.12 to 11.70 | 1.02 | 0.11 | 0.762 | F 74% |
| 163 | 11.15 to 11.83 | 0.99 | 0.05 | 0.758 | F 75% |
| 164 | 11.16 to 12.01 | 1.02 | 0.05 | 0.755 | F 76% |
| 165 | 11.32 to 12.14 | 1.01 | 0.05 | 0.752 | F 77% |
| 166 | 11.51 to 12.23 | 0.94 | 0.06 | 0.745 | F 77% |
| 167 | 11.59 to 12.47 | 0.94 | 0.06 | 0.740 | F 68% |
| 168 | 11.78 to 12.69 | 0.91 | 0.08 | 0.733 | F 72% |
| 169 | 11.84 to 12.86 | 0.90 | 0.07 | 0.728 | F 69% |
| 170 | 11.93 to 13.03 | 0.93 | 0.06 | 0.723 | F 67% |
| 171 | 12.03 to 13.29 | 0.93 | 0.07 | 0.713 | F 59% |
| 172 | 12.24 to 13.86 | 0.87 | 0.07 | 0.705 | F 59% |
| 173 | 13.91 to 14.38 | 0.28 | 0.02 | 0.664 | F 98% |
| 174 | 13.97 to 14.50 | 0.30 | 0.01 | 0.662 | F 98% |
| 175 | 14.48 to 15.32 | 0.33 | 0.02 | 0.639 | F 99% |
| 176 | 14.54 to 15.48 | 0.48 | 0.03 | 0.635 | F 97% |
| 177 | 15.50 to 15.85 | 0.39 | 0.01 | 0.607 | F 86% |
| 178 | 15.73 to 16.18 | 0.34 | 0.01 | 0.597 | F 86% |
| 179 | 15.86 to 16.58 | 0.37 | 0.04 | 0.591 | F 86% |
| 180 | 15.99 to 17.00 | 0.33 | 0.04 | 0.580 | F 86% |

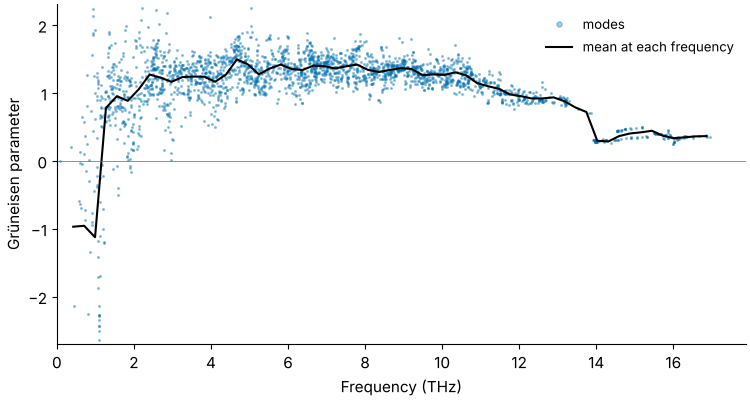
The volume Grüneisen parameters of 2,500 modes of S20 picked at random from the mesh, of which 26 lie outside the plot. A positive one softens as the crystal swells. Modes with a negative one hold 2.3% of the heat capacity at 300 K.

#### Expansion to first order

Warming at a fixed cell builds up a thermal pressure, positive in compression, whose slope with temperature is Σ c·γᵢ/V over the modes, where c is a mode's heat capacity. Letting the cell yield turns that into α = S·Σ c·γ/V. At 300 K, Cv = 2.6668 k per atom and V = 16.267 Å³ per atom, so Cv/V = 2.2634 MPa/K.

| Direction | γ, weighted by heat capacity | Thermal pressure's slope (MPa/K) | α (10⁻⁶/K) |
| --- | --- | --- | --- |
| xx | 1.235 | 2.795 | 24.28 |
| yy | 1.139 | 2.577 | 13.94 |
| zz | 1.077 | 2.437 | 16.14 |
| yz | 0.000 | 0.000 | 0.00 |
| xz | 0.070 | 0.159 | 4.85 |
| xy | 0.000 | 0.000 | 0.00 |

The first three add up to a volume coefficient of 54.4×10⁻⁶/K, and the shears are engineering strains. The tensor's principal values are 13.9, 15.5, 24.9×10⁻⁶/K. Zero-point motion alone swells the static cell by 0.99% in volume. The heat capacity at constant pressure adds T·V·α·C·α, which is 0.0509 k per atom at 300 K.

| T (K) | γ = αBV/Cv | α along a (10⁻⁶/K) | along b | along c | α volume | Volume over the static one (%) | Cp (J/(K mol of atoms)) |
| --- | --- | --- | --- | --- | --- | --- | --- |
| 30 | 0.624 | 4.60 | −1.75 | 0.68 | 3.58 | 0.988 | 2.685 |
| 40 | 0.797 | 6.43 | −0.99 | 1.53 | 7.05 | 0.993 | 4.138 |
| 50 | 0.905 | 8.21 | −0.04 | 2.61 | 10.88 | 1.002 | 5.628 |
| 75 | 1.046 | 12.26 | 2.68 | 5.62 | 20.70 | 1.041 | 9.273 |
| 100 | 1.105 | 15.51 | 5.38 | 8.30 | 29.35 | 1.104 | 12.474 |
| 125 | 1.130 | 17.96 | 7.65 | 10.39 | 36.17 | 1.187 | 15.059 |
| 150 | 1.140 | 19.78 | 9.41 | 11.96 | 41.32 | 1.284 | 17.072 |
| 200 | 1.147 | 22.12 | 11.75 | 14.02 | 48.06 | 1.509 | 19.822 |
| 250 | 1.148 | 23.46 | 13.11 | 15.22 | 51.96 | 1.760 | 21.506 |
| 300 | 1.147 | 24.27 | 13.94 | 15.97 | 54.35 | 2.026 | 22.596 |
| 350 | 1.146 | 24.80 | 14.47 | 16.46 | 55.91 | 2.302 | 23.345 |
| 400 | 1.145 | 25.16 | 14.84 | 16.79 | 56.96 | 2.584 | 23.888 |
| 450 | 1.144 | 25.41 | 15.09 | 17.03 | 57.71 | 2.871 | 24.301 |
| 500 | 1.144 | 25.60 | 15.28 | 17.20 | 58.25 | 3.161 | 24.629 |
| 600 | 1.143 | 25.84 | 15.53 | 17.43 | 58.98 | 3.747 | 25.127 |
| 700 | 1.143 | 25.99 | 15.68 | 17.58 | 59.43 | 4.340 | 25.503 |
| 800 | 1.142 | 26.09 | 15.78 | 17.67 | 59.72 | 4.936 | 25.812 |
| 900 | 1.142 | 26.16 | 15.85 | 17.74 | 59.92 | 5.534 | 26.080 |

Under 30 K the mesh is too coarse for the few modes that count. By 1000 K the strain from warming has passed 1.7% in the mean or 3% in one direction, and a theory of first order gives no value.

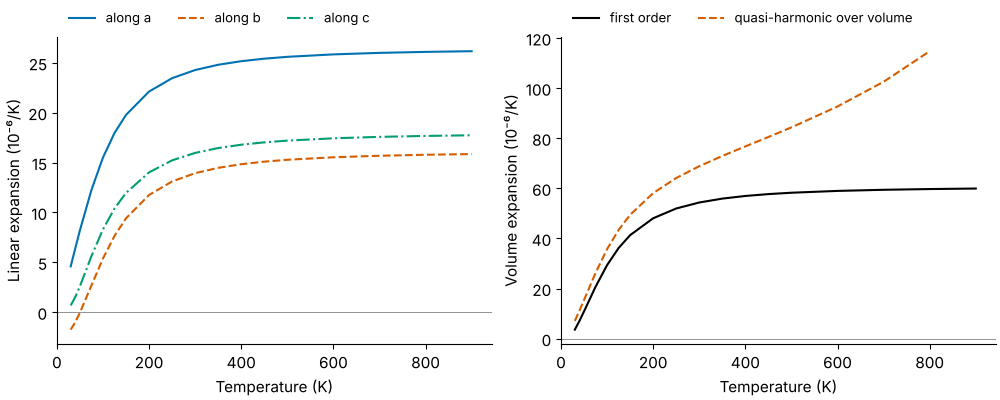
The coefficients of thermal expansion of S20, along the conventional cell's axes to first order (left) and of its volume (right). The first-order curves end before the strain from warming passes 1.7% in the mean or 3% in one direction. The quasi-harmonic curve ends where its least free energy leaves the volumes in the fit, or at 1,000 K.

#### The quasi-harmonic approximation over volume

At each of these volumes the cell's shape and the atoms were relaxed in the static potential, and the phonons were calculated again. Energies are in meV per atom, the static one being measured from the static minimum.

| Change (%) | Volume (Å³/atom) | Static energy | Static pressure (GPa) | Lowest mode (THz) | Mean (THz) | Phonons' free energy at 0 K | 300 K | 600 K | 900 K | In the fit |
| --- | --- | --- | --- | --- | --- | --- | --- | --- | --- | --- |
| −3.5 | 15.698 | 3.20 | 1.867 | 1.32i | 6.979 | 43.31 | −1.13 | −117.02 | −271.73 | no |
| −2.0 | 15.942 | 1.01 | 1.017 | 1.49i | 6.853 | 42.53 | −2.77 | −120.19 | −276.52 | no |
| −1.0 | 16.104 | 0.25 | 0.493 | 1.58i | 6.775 | 42.04 | −3.46 | −121.35 | −278.17 | yes |
| 0.0 | 16.267 | 0.00 | 0.000 | 1.62i | 6.696 | 41.56 | −4.41 | −123.08 | −280.71 | yes |
| 1.0 | 16.430 | 0.24 | −0.462 | 1.63i | 6.619 | 41.08 | −5.47 | −125.05 | −283.63 | yes |
| 2.0 | 16.592 | 0.93 | −0.896 | 1.62i | 6.544 | 40.61 | −6.50 | −126.98 | −286.48 | yes |
| 3.5 | 16.836 | 2.76 | −1.495 | 1.57i | 6.435 | 39.94 | −8.09 | −129.95 | −290.88 | yes |
| 5.0 | 17.080 | 5.45 | −2.031 | 1.47i | 6.330 | 39.29 | −9.67 | −132.93 | −295.30 | yes |
| 7.0 | 17.406 | 10.23 | −2.667 | 1.28i | 6.198 | 38.47 | −11.77 | −136.92 | −301.21 | yes |
| 9.5 | 17.813 | 17.87 | −3.333 | 0.98i | 6.042 | 37.49 | −13.73 | −140.23 | −305.81 | no |

Modes that are imaginary or under 0.1 THz are left out of the sums, and take their entropy with them. So the fit uses the longest run of volumes round the static one in which a real lowest mode keeps a third of its frequency, the share that is left out changes by under 0.05%, the cell relaxed, and the results lie on smooth curves.

The static energy is fitted by a third-order Birch–Murnaghan curve, which gives the calculated pressures within 0.01 GPa, and the phonons' free energy by a parabola, which misses it at 300 K by at most 0.037 meV per atom. Their sum F is least at the equilibrium volume. There B = V·∂²F/∂V², α = (∂s/∂V)/B with s the entropy, and Cp = Cv + T·V·B·α².

| T (K) | Volume (Å³/atom) | B (GPa) | α volume (10⁻⁶/K) | The same to first order | Cp (J/(K mol of atoms)) |
| --- | --- | --- | --- | --- | --- |
| 0 | 16.4298 | 46.4 | 0.0 | 0.0 | 0.000 |
| 50 | 16.4347 | 46.1 | 15.4 | 10.9 | 5.731 |
| 75 | 16.4435 | 45.8 | 26.2 | 20.7 | 9.427 |
| 100 | 16.4562 | 45.4 | 35.7 | 29.4 | 12.659 |
| 125 | 16.4724 | 44.9 | 43.4 | 36.2 | 15.260 |
| 150 | 16.4916 | 44.4 | 49.4 | 41.3 | 17.280 |
| 200 | 16.5362 | 43.4 | 58.1 | 48.1 | 20.045 |
| 250 | 16.5869 | 42.3 | 64.1 | 52.0 | 21.751 |
| 300 | 16.6423 | 41.2 | 68.8 | 54.4 | 22.878 |
| 350 | 16.7015 | 40.0 | 72.9 | 55.9 | 23.678 |
| 400 | 16.7639 | 38.9 | 76.7 | 57.0 | 24.288 |
| 450 | 16.8300 | 37.7 | 80.5 | 57.7 | 24.787 |
| 500 | 16.8996 | 36.5 | 84.3 | 58.3 | 25.219 |
| 600 | 17.0496 | 33.9 | 92.7 | 59.0 | 25.997 |
| 700 | 17.2168 | 31.3 | 102.5 | 59.4 | 26.773 |
| 800 | 17.4042 | 28.5 | 114.8 | 59.7 | 27.653 |

By 900 K the least free energy has left the volumes in the fit, and no value is given.

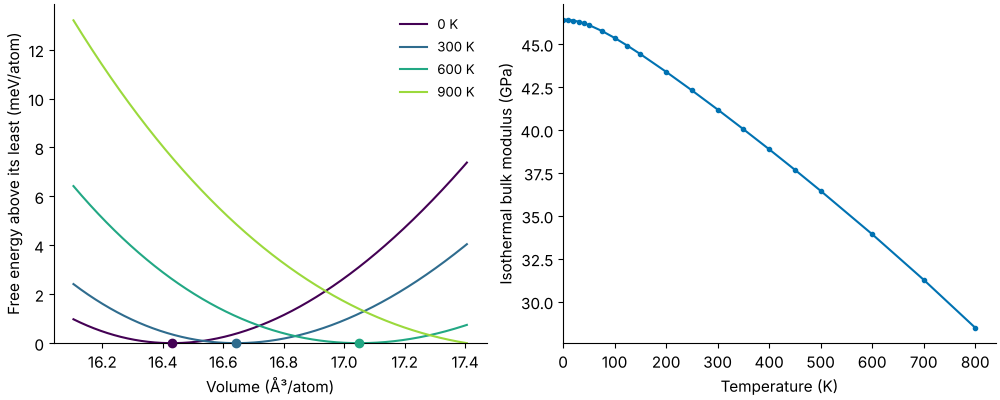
The fitted quasi-harmonic free energy of S20 against volume, each curve measured from its own lowest value, with a dot on each minimum that lies inside the range (left). The bulk modulus is the curvature at the minimum (right).

#### Error bars

The first-order calculation was repeated with a supercell of 1140 atoms, a mesh of 14×4×2 and strains of ±1.0%. Its lowest mode is 1.59i THz. At 300 K the two runs give the following.

| Run | α along a (10⁻⁶/K) | along b | along c | α volume | γ = αBV/Cv | Static B (GPa) | Cp (J/(K mol of atoms)) | Entropy (J/(K mol of atoms)) |
| --- | --- | --- | --- | --- | --- | --- | --- | --- |
| Main | 24.27 | 13.94 | 15.97 | 54.35 | 1.15 | 47.75 | 22.60 | 29.26 |
| Repeated | 23.80 | 15.78 | 15.60 | 55.33 | 1.17 | 47.73 | 22.61 | 29.28 |

The fit over volume was repeated without an outer volume.

| Fit | B (GPa) | α volume (10⁻⁶/K) |
| --- | --- | --- |
| All volumes | 41.19 | 68.85 |
| Without the smallest | 41.79 | 68.83 |
| Without the largest | 40.57 | 70.30 |

| Value | Source | Arithmetic | Change |
| --- | --- | --- | --- |
| Volume expansion, first order (10⁻⁶/K) | supercell, mesh and strain | 55.33 − 54.35 | 0.98 |
| Volume expansion, first order (10⁻⁶/K) | the two theories | 68.85 − 54.35 | 14.50 |
| Volume expansion, quasi-harmonic over volume (10⁻⁶/K) | the two theories | 54.35 − 68.85 | −14.50 |
| Volume expansion, quasi-harmonic over volume (10⁻⁶/K) | the fit's range | 70.30 − 68.85 | 1.45 |
| Grüneisen parameter, αBV/Cv | supercell, mesh and strain | 1.17 − 1.15 | 0.02 |
| Grüneisen parameter, αBV/Cv | the two theories | 14.50 × 0.0211, which is BV/Cv in 10⁶ K | 0.31 |
| Cp (J/(K mol of atoms)) | supercell, mesh and strain | 22.61 − 22.60 | 0.01 |
| Cp (J/(K mol of atoms)) | the expansion's bar | 2 × 14.53/54.35 × 0.42, which is Cp − Cv | 0.22 |
| Vibrational entropy (J/(K mol of atoms)) | supercell, mesh and strain | 29.28 − 29.26 | 0.02 |
| Static bulk modulus (GPa) | supercell, mesh and strain | 47.73 − 47.75 | −0.02 |
| Bulk modulus, quasi-harmonic over volume (GPa) | the fit's range | 40.57 − 41.19 | −0.62 |

A value's bar is the root of the sum of the squares of its changes, and at least one in the last place that is printed.

### The polymorph's values

| At 300 K | Value | Error bar | The bar covers |
| --- | --- | --- | --- |
| Volume expansion, first order (10⁻⁶/K) | 54.4 | ±14.5 | supercell, mesh and strain; the two theories |
| Volume expansion, quasi-harmonic over volume (10⁻⁶/K) | 68.8 | ±14.6 | the two theories; the fit's range |
| Grüneisen parameter, αBV/Cv | 1.15 | ±0.31 | supercell, mesh and strain; the two theories |
| Cp (J/(K mol of atoms)) | 22.60 | ±0.22 | supercell, mesh and strain; the expansion's bar |
| Vibrational entropy (J/(K mol of atoms)) | 29.26 | ±0.02 | supercell, mesh and strain |
| Static bulk modulus (GPa) | 47.8 | ±0.1 | supercell, mesh and strain |
| Bulk modulus, quasi-harmonic over volume (GPa) | 41.2 | ±0.6 | the fit's range |
| Cp (J/(g K)) | 0.533 | ±0.005 | supercell, mesh and strain; the expansion's bar |
| Debye temperature of the hot limit, from the mean square frequency (K) | 473 | not calculated | nothing |

The linear expansion of S20 at 300 K, to first order and in 10⁻⁶/K, is:

| Run | Along a | Along b | Along c | Least principal value | Middle | Greatest |
| --- | --- | --- | --- | --- | --- | --- |
| Main | 24.3 | 13.9 | 16.0 | 13.9 | 15.5 | 24.9 |
| Repeated with other settings | 23.8 | 15.8 | 15.6 | 15.2 | 15.8 | 24.3 |

As a test, six supercells were drawn from the harmonic phonons' own distribution of displacements, with zero-point motion. This is the rms force that the harmonic constants miss in them, as a share of the whole, at the first of 100, 300 and 600 K where it passes 40%. The test's supercell is smaller than the phonons', and has harmonic constants of its own. A large share need not shift an element's mean frequency much.

| T (K) | All atoms of S20 | F | K | Ca | Rb | Au |
| --- | --- | --- | --- | --- | --- | --- |
| 600 | 45% | 45% | 56% | 46% | 46% | 40% |

No bar covers anharmonicity beyond the quasi-harmonic level or the functional's error. With the force constants interpolated between the supercell's own wave vectors, S20 has imaginary modes down to 1.62i THz, which are left out of any sum that meets them. At q = (−1/4, −1/2, −1/4) in the conventional cell's reciprocal axes, interpolation gives 1.62i THz, and a supercell that holds that wave vector gives 1.60i THz. So the structure may distort when cold, and values that hang on the lowest modes are unsure. In S20 45% of the rms force at 600 K isn't harmonic, so its values at that temperature and above are rough. No separate long-range electric term is added to the phonons, so the splitting of longitudinal from transverse optical modes is missing at Γ and rough near it. Values above room temperature assume that the phase survives.

## Thermal conductivity of the lattice of polymorph S20

The phonons here are calculated in the learned interatomic potential that was used for the structure search.

Phonons carry heat in two ways. Each mode travels as a particle until it is scattered, which gives κ = Σ c·v·v·τ/V from its heat capacity c, group velocity v and lifetime τ. Where branches lie closer together than their widths, heat also passes between them like a wave. That second part, the coherence, comes from the terms of the Green–Kubo formula that join two different branches at one wave vector, each weighted by a Lorentzian of their difference in frequency with the sum of their widths. It is negligible in simple crystals, but its share grows with temperature, and it can dominate in large or soft cells. Both need the modes' widths, and so the cubic part of the energy.

### Polymorph S20

The structure (60 atoms in the primitive cell) is at rest in the potential, and its harmonic constants come from a supercell of 2760 atoms.

#### How anharmonic it is

Six supercells were drawn at each temperature from the harmonic phonons' own distribution of displacements, with zero-point motion and without modes under 0.3 THz. The measure is the rms of the force that the harmonic constants miss, over the rms of the whole force. The test's supercell is smaller than the phonons', and has harmonic constants of its own. Perturbation theory is taken here to be rough where that passes 0.4.

| T (K) | All atoms | F | K | Ca | Rb | Au |
| --- | --- | --- | --- | --- | --- | --- |
| 100 | 0.212 | 0.213 | 0.217 | 0.224 | 0.246 | 0.180 |
| 300 | 0.356 | 0.353 | 0.393 | 0.386 | 0.367 | 0.279 |
| 600 | 0.453 | 0.452 | 0.562 | 0.460 | 0.464 | 0.403 |

#### Third-order force constants

Each atom of the primitive cell was moved by ±0.03 Å along each axis, together with each atom within 5.59 Å of it, in a supercell of 240 atoms. That took 97,416 supercells. From the force F on a third atom, Φ = −[F(+,+) − F(+,−) − F(−,+) + F(−,−)]/(4h²), where h is the step. The constants were kept for the 60,054 ordered sets of three atoms, the first in the primitive cell, that all lie within that range of one another. They should not depend on the order of the three, and averaging over the orders changed them by 0.70%. They should also sum to zero over any one atom, since moving the whole crystal costs nothing. The cut-off breaks that rule slightly, and restoring it changed them by 0.74%.

#### Widths

A mode decays into two others, or merges with one, at a rate given by the golden rule, and its width is that rate over 2π. The sum runs over a mesh of 99 wave vectors, of which 30 are distinct, with tetrahedra for the conservation of energy. Natural isotopes add a width that doesn't depend on temperature. Widths here are full widths in THz, and a lifetime is τ = 1/(2π × width). These are the optical modes at Γ. The rule fails for a mode that is wider than its frequency, and overstates the isotopes' width in a flat branch. No separate long-range electric term is added to the phonons, so the splitting of longitudinal from transverse optical modes is missing at Γ and rough near it.

| Mode | THz | Width at 100 K | 300 K | 600 K | From isotopes | Lifetime at 300 K (ps) |
| --- | --- | --- | --- | --- | --- | --- |
| 4 | 0.59 | 0.0214 | 0.0704 | 0.1424 | 0.0000 | 2.26 |
| 5 | 0.83 | 0.0517 | 0.1600 | 0.3215 | 0.0000 | 0.995 |
| 6 | 0.87 | 0.0998 | 0.3183 | 0.6410 | 0.0000 | 0.500 |
| 7 | 0.95 | 0.0153 | 0.0496 | 0.1003 | 0.0000 | 3.21 |
| 8 | 0.95 | 0.0191 | 0.0659 | 0.1339 | 0.0000 | 2.42 |
| 9 | 1.05 | 0.0490 | 0.1578 | 0.3188 | 0.0000 | 1.01 |
| 10 | 1.06 | 0.0311 | 0.1043 | 0.2114 | 0.0000 | 1.53 |
| 11 | 1.28 | 0.0132 | 0.0477 | 0.0977 | 0.0000 | 3.34 |
| 12 | 1.29 | 0.0137 | 0.0495 | 0.1012 | 0.0000 | 3.22 |
| 13 | 1.38 | 0.0279 | 0.0948 | 0.1926 | 0.0000 | 1.68 |
| 14 | 1.46 | 0.0760 | 0.2403 | 0.4843 | 0.0000 | 0.662 |
| 15 | 1.46 | 0.0251 | 0.0885 | 0.1805 | 0.0000 | 1.80 |
| 16 | 1.55 | 0.0790 | 0.2483 | 0.5000 | 0.0000 | 0.641 |
| 17 | 1.59 | 0.0241 | 0.0855 | 0.1744 | 0.0000 | 1.86 |
| 18 | 1.67 | 0.0367 | 0.1250 | 0.2545 | 0.0001 | 1.27 |
| 19 | 1.80 | 0.0357 | 0.1265 | 0.2581 | 0.0001 | 1.26 |
| 20 | 1.84 | 0.0180 | 0.0667 | 0.1373 | 0.0001 | 2.38 |
| 21 | 1.86 | 0.0810 | 0.2571 | 0.5187 | 0.0001 | 0.619 |
| 22 | 1.93 | 0.2366 | 0.7341 | 1.4749 | 0.0001 | 0.217 |
| 23 | 1.99 | 0.0978 | 0.3193 | 0.6461 | 0.0000 | 0.498 |
| 24 | 2.02 | 0.0298 | 0.1073 | 0.2198 | 0.0001 | 1.48 |
| 25 | 2.06 | 0.0236 | 0.0871 | 0.1789 | 0.0001 | 1.83 |
| 26 | 2.10 | 0.0449 | 0.1594 | 0.3255 | 0.0001 | 0.998 |
| 27 | 2.17 | 0.0349 | 0.1225 | 0.2503 | 0.0001 | 1.30 |
| 28 | 2.25 | 0.0594 | 0.2083 | 0.4248 | 0.0003 | 0.763 |
| 29 | 2.29 | 0.0326 | 0.1177 | 0.2413 | 0.0001 | 1.35 |
| 30 | 2.32 | 0.0917 | 0.3051 | 0.6191 | 0.0004 | 0.521 |
| 31 | 2.47 | 0.0541 | 0.1827 | 0.3714 | 0.0003 | 0.870 |
| 32 | 2.59 | 0.0518 | 0.1795 | 0.3655 | 0.0003 | 0.885 |
| 33 | 2.62 | 0.0541 | 0.1952 | 0.3999 | 0.0002 | 0.814 |
| 34 | 2.64 | 0.1534 | 0.5017 | 1.0151 | 0.0002 | 0.317 |
| 35 | 2.65 | 0.0388 | 0.1427 | 0.2930 | 0.0002 | 1.11 |
| 36 | 2.71 | 0.0739 | 0.2433 | 0.4930 | 0.0002 | 0.654 |
| 37 | 2.78 | 0.0502 | 0.1811 | 0.3712 | 0.0002 | 0.878 |
| 38 | 2.79 | 0.1177 | 0.3725 | 0.7511 | 0.0003 | 0.427 |
| 39 | 2.87 | 0.0582 | 0.2084 | 0.4263 | 0.0003 | 0.763 |
| 40 | 2.91 | 0.0998 | 0.3350 | 0.6801 | 0.0005 | 0.474 |
| 41 | 2.95 | 0.0745 | 0.2455 | 0.4973 | 0.0004 | 0.647 |
| 42 | 3.02 | 0.0521 | 0.1807 | 0.3685 | 0.0002 | 0.880 |
| 43 | 3.12 | 0.1453 | 0.4905 | 0.9954 | 0.0002 | 0.324 |
| 44 | 3.14 | 0.0337 | 0.1257 | 0.2591 | 0.0002 | 1.26 |
| 45 | 3.24 | 0.0608 | 0.2089 | 0.4257 | 0.0002 | 0.761 |
| 46 | 3.32 | 0.0420 | 0.1522 | 0.3123 | 0.0002 | 1.04 |
| 47 | 3.34 | 0.0384 | 0.1332 | 0.2721 | 0.0003 | 1.19 |
| 48 | 3.44 | 0.0368 | 0.1484 | 0.3087 | 0.0003 | 1.07 |
| 49 | 3.53 | 0.0964 | 0.3198 | 0.6486 | 0.0003 | 0.497 |
| 50 | 3.54 | 0.0955 | 0.3187 | 0.6473 | 0.0002 | 0.499 |
| 51 | 3.58 | 0.0626 | 0.2156 | 0.4399 | 0.0005 | 0.736 |
| 52 | 3.63 | 0.0429 | 0.1565 | 0.3218 | 0.0004 | 1.01 |
| 53 | 3.66 | 0.0582 | 0.2057 | 0.4215 | 0.0006 | 0.772 |
| 54 | 3.85 | 0.1123 | 0.3635 | 0.7354 | 0.0006 | 0.437 |
| 55 | 3.90 | 0.0861 | 0.2795 | 0.5659 | 0.0005 | 0.568 |
| 56 | 3.92 | 0.0405 | 0.1416 | 0.2897 | 0.0006 | 1.12 |
| 57 | 3.97 | 0.1593 | 0.5128 | 1.0348 | 0.0001 | 0.310 |
| 58 | 3.98 | 0.1030 | 0.3329 | 0.6738 | 0.0005 | 0.477 |
| 59 | 4.07 | 0.0901 | 0.2966 | 0.6019 | 0.0005 | 0.536 |
| 60 | 4.18 | 0.1351 | 0.4360 | 0.8823 | 0.0004 | 0.365 |
| 61 | 4.35 | 0.0782 | 0.2792 | 0.5729 | 0.0009 | 0.568 |
| 62 | 4.42 | 0.0873 | 0.2931 | 0.5959 | 0.0005 | 0.542 |
| 63 | 4.53 | 0.0990 | 0.3376 | 0.6880 | 0.0006 | 0.471 |
| 64 | 4.54 | 0.0491 | 0.2075 | 0.4340 | 0.0006 | 0.765 |
| 65 | 4.58 | 0.0920 | 0.3466 | 0.7149 | 0.0006 | 0.458 |
| 66 | 4.63 | 0.0948 | 0.3172 | 0.6458 | 0.0006 | 0.501 |
| 67 | 4.70 | 0.1054 | 0.3382 | 0.6845 | 0.0005 | 0.470 |
| 68 | 4.76 | 0.0826 | 0.2830 | 0.5774 | 0.0004 | 0.562 |
| 69 | 4.81 | 0.1117 | 0.3711 | 0.7548 | 0.0004 | 0.428 |
| 70 | 4.83 | 0.0811 | 0.3391 | 0.7070 | 0.0002 | 0.469 |
| 71 | 4.91 | 0.0928 | 0.3103 | 0.6315 | 0.0003 | 0.512 |
| 72 | 4.95 | 0.1547 | 0.4761 | 0.9574 | 0.0016 | 0.333 |
| 73 | 4.99 | 0.1268 | 0.4026 | 0.8140 | 0.0006 | 0.395 |
| 74 | 5.01 | 0.2501 | 0.7942 | 1.6049 | 0.0005 | 0.200 |
| 75 | 5.02 | 0.1762 | 0.5822 | 1.1809 | 0.0012 | 0.273 |
| 76 | 5.14 | 0.0990 | 0.3144 | 0.6356 | 0.0006 | 0.505 |
| 77 | 5.27 | 0.0894 | 0.2891 | 0.5860 | 0.0007 | 0.549 |
| 78 | 5.41 | 0.0977 | 0.3608 | 0.7429 | 0.0006 | 0.440 |
| 79 | 5.41 | 0.0924 | 0.3108 | 0.6334 | 0.0011 | 0.510 |
| 80 | 5.46 | 0.1050 | 0.3418 | 0.6933 | 0.0007 | 0.465 |
| 81 | 5.56 | 0.0891 | 0.2960 | 0.6024 | 0.0007 | 0.536 |
| 82 | 5.68 | 0.1230 | 0.4781 | 0.9902 | 0.0002 | 0.333 |
| 83 | 5.84 | 0.1275 | 0.4037 | 0.8173 | 0.0008 | 0.393 |
| 84 | 5.88 | 0.1077 | 0.3543 | 0.7210 | 0.0001 | 0.449 |
| 85 | 5.91 | 0.1777 | 0.5282 | 1.0586 | 0.0000 | 0.301 |
| 86 | 5.98 | 0.1130 | 0.3749 | 0.7621 | 0.0000 | 0.424 |
| 87 | 5.99 | 0.1532 | 0.4757 | 0.9608 | 0.0020 | 0.333 |
| 88 | 6.16 | 0.1273 | 0.4010 | 0.8110 | 0.0006 | 0.396 |
| 89 | 6.17 | 0.1191 | 0.3764 | 0.7613 | 0.0008 | 0.422 |
| 90 | 6.32 | 0.1467 | 0.4449 | 0.8951 | 0.0002 | 0.358 |
| 91 | 6.32 | 0.1694 | 0.4655 | 0.9238 | 0.0000 | 0.342 |
| 92 | 6.41 | 0.1090 | 0.3589 | 0.7297 | 0.0002 | 0.443 |
| 93 | 6.43 | 0.1338 | 0.4035 | 0.8123 | 0.0008 | 0.394 |
| 94 | 6.59 | 0.1040 | 0.3224 | 0.6498 | 0.0006 | 0.493 |
| 95 | 6.60 | 0.1490 | 0.4360 | 0.8742 | 0.0005 | 0.365 |
| 96 | 6.63 | 0.1340 | 0.3933 | 0.7887 | 0.0005 | 0.404 |
| 97 | 6.66 | 0.1105 | 0.3274 | 0.6577 | 0.0004 | 0.485 |
| 98 | 6.74 | 0.1380 | 0.4188 | 0.8467 | 0.0008 | 0.379 |
| 99 | 6.83 | 0.1399 | 0.4294 | 0.8658 | 0.0008 | 0.370 |
| 100 | 6.99 | 0.1670 | 0.4903 | 0.9863 | 0.0005 | 0.324 |
| 101 | 7.05 | 0.2339 | 0.7289 | 1.4775 | 0.0002 | 0.218 |
| 102 | 7.15 | 0.1591 | 0.4786 | 0.9641 | 0.0007 | 0.332 |
| 103 | 7.20 | 0.0980 | 0.3063 | 0.6193 | 0.0004 | 0.519 |
| 104 | 7.20 | 0.1473 | 0.4320 | 0.8676 | 0.0004 | 0.368 |
| 105 | 7.30 | 0.1007 | 0.3045 | 0.6130 | 0.0008 | 0.521 |
| 106 | 7.32 | 0.1170 | 0.3376 | 0.6760 | 0.0002 | 0.471 |
| 107 | 7.46 | 0.1353 | 0.4180 | 0.8461 | 0.0007 | 0.380 |
| 108 | 7.51 | 0.1520 | 0.4360 | 0.8720 | 0.0005 | 0.365 |
| 109 | 7.65 | 0.1849 | 0.5360 | 1.0758 | 0.0013 | 0.296 |
| 110 | 7.71 | 0.1501 | 0.4380 | 0.8793 | 0.0006 | 0.363 |
| 111 | 7.77 | 0.1543 | 0.4599 | 0.9270 | 0.0010 | 0.345 |
| 112 | 7.78 | 0.0724 | 0.2456 | 0.5010 | 0.0003 | 0.647 |
| 113 | 7.83 | 0.1453 | 0.4516 | 0.9105 | 0.0078 | 0.346 |
| 114 | 7.85 | 0.1766 | 0.5069 | 1.0156 | 0.0009 | 0.313 |
| 115 | 8.00 | 0.0695 | 0.2427 | 0.4964 | 0.0001 | 0.655 |
| 116 | 8.06 | 0.2093 | 0.5681 | 1.1285 | 0.0005 | 0.280 |
| 117 | 8.14 | 0.1110 | 0.3547 | 0.7184 | 0.0105 | 0.436 |
| 118 | 8.17 | 0.1533 | 0.4234 | 0.8439 | 0.0003 | 0.376 |
| 119 | 8.19 | 0.1220 | 0.3791 | 0.7657 | 0.0004 | 0.419 |
| 120 | 8.42 | 0.1550 | 0.4273 | 0.8511 | 0.0006 | 0.372 |
| 121 | 8.47 | 0.1350 | 0.4164 | 0.8389 | 0.0001 | 0.382 |
| 122 | 8.50 | 0.0854 | 0.2584 | 0.5204 | 0.0001 | 0.616 |
| 123 | 8.50 | 0.2020 | 0.5543 | 1.1021 | 0.0011 | 0.287 |
| 124 | 8.63 | 0.1554 | 0.4150 | 0.8222 | 0.0011 | 0.382 |
| 125 | 8.66 | 0.1981 | 0.5238 | 1.0361 | 0.0006 | 0.304 |
| 126 | 8.72 | 0.1533 | 0.4158 | 0.8265 | 0.0011 | 0.382 |
| 127 | 8.78 | 0.1080 | 0.2997 | 0.5963 | 0.0006 | 0.530 |
| 128 | 8.82 | 0.1836 | 0.4988 | 0.9939 | 0.0005 | 0.319 |
| 129 | 9.05 | 0.1978 | 0.5278 | 1.0457 | 0.0005 | 0.301 |
| 130 | 9.11 | 0.1112 | 0.3006 | 0.5963 | 0.0011 | 0.528 |
| 131 | 9.14 | 0.2456 | 0.7280 | 1.4580 | 0.0005 | 0.218 |
| 132 | 9.20 | 0.1808 | 0.4899 | 0.9717 | 0.0004 | 0.325 |
| 133 | 9.25 | 0.0748 | 0.2162 | 0.4325 | 0.0004 | 0.735 |
| 134 | 9.28 | 0.1831 | 0.4778 | 0.9428 | 0.0053 | 0.329 |
| 135 | 9.41 | 0.2138 | 0.5610 | 1.1068 | 0.0016 | 0.283 |
| 136 | 9.55 | 0.1983 | 0.5224 | 1.0318 | 0.0019 | 0.304 |
| 137 | 9.58 | 0.1275 | 0.3586 | 0.7131 | 0.0053 | 0.437 |
| 138 | 9.60 | 0.1460 | 0.4068 | 0.8080 | 0.0054 | 0.386 |
| 139 | 9.65 | 0.1404 | 0.3601 | 0.7089 | 0.0010 | 0.441 |
| 140 | 9.67 | 0.1678 | 0.4670 | 0.9290 | 0.0015 | 0.340 |
| 141 | 9.67 | 0.1393 | 0.3915 | 0.7800 | 0.0011 | 0.405 |
| 142 | 9.76 | 0.1641 | 0.4192 | 0.8250 | 0.0006 | 0.379 |
| 143 | 9.82 | 0.1613 | 0.4421 | 0.8764 | 0.0098 | 0.352 |
| 144 | 9.93 | 0.1227 | 0.3188 | 0.6284 | 0.0018 | 0.496 |
| 145 | 9.97 | 0.1732 | 0.4437 | 0.8725 | 0.0005 | 0.358 |
| 146 | 9.99 | 0.1119 | 0.2984 | 0.5900 | 0.0093 | 0.517 |
| 147 | 10.04 | 0.2042 | 0.5490 | 1.0857 | 0.0048 | 0.287 |
| 148 | 10.11 | 0.1692 | 0.4164 | 0.8142 | 0.0004 | 0.382 |
| 149 | 10.21 | 0.0972 | 0.2552 | 0.5037 | 0.0112 | 0.597 |
| 150 | 10.25 | 0.1426 | 0.3658 | 0.7200 | 0.0013 | 0.434 |
| 151 | 10.47 | 0.1466 | 0.3600 | 0.7042 | 0.0008 | 0.441 |
| 152 | 10.53 | 0.1690 | 0.4088 | 0.7980 | 0.0022 | 0.387 |
| 153 | 10.56 | 0.1458 | 0.3604 | 0.7049 | 0.0006 | 0.441 |
| 154 | 10.59 | 0.6395 | 1.7777 | 3.5250 | 0.0102 | 0.0890 |
| 155 | 10.63 | 0.1563 | 0.3817 | 0.7454 | 0.0021 | 0.415 |
| 156 | 10.87 | 0.1528 | 0.3632 | 0.7066 | 0.0009 | 0.437 |
| 157 | 10.93 | 0.1222 | 0.2927 | 0.5701 | 0.0098 | 0.526 |
| 158 | 10.96 | 0.1791 | 0.4328 | 0.8438 | 0.0021 | 0.366 |
| 159 | 11.06 | 0.1592 | 0.3790 | 0.7374 | 0.0007 | 0.419 |
| 160 | 11.11 | 0.1915 | 0.4607 | 0.8977 | 0.0012 | 0.345 |
| 161 | 11.25 | 0.1845 | 0.4301 | 0.8339 | 0.0011 | 0.369 |
| 162 | 11.47 | 0.1877 | 0.4297 | 0.8314 | 0.0007 | 0.370 |
| 163 | 11.73 | 0.1766 | 0.3993 | 0.7706 | 0.0014 | 0.397 |
| 164 | 11.84 | 0.2689 | 0.5776 | 1.1066 | 0.0012 | 0.275 |
| 165 | 11.90 | 0.2501 | 0.5383 | 1.0311 | 0.0007 | 0.295 |
| 166 | 12.13 | 0.2162 | 0.4715 | 0.9046 | 0.0006 | 0.337 |
| 167 | 12.18 | 0.1911 | 0.4126 | 0.7906 | 0.0020 | 0.384 |
| 168 | 12.56 | 0.2452 | 0.5368 | 1.0297 | 0.0017 | 0.296 |
| 169 | 12.82 | 0.3266 | 0.6750 | 1.2833 | 0.0004 | 0.236 |
| 170 | 12.84 | 0.2526 | 0.5214 | 0.9910 | 0.0003 | 0.305 |
| 171 | 13.10 | 0.2933 | 0.5961 | 1.1296 | 0.0019 | 0.266 |
| 172 | 13.29 | 0.2952 | 0.5949 | 1.1255 | 0.0011 | 0.267 |
| 173 | 14.32 | 0.1686 | 0.4284 | 0.8427 | 0.0000 | 0.372 |
| 174 | 14.43 | 0.1632 | 0.3570 | 0.6869 | 0.0000 | 0.446 |
| 175 | 15.30 | 0.1945 | 0.3543 | 0.6572 | 0.0000 | 0.449 |
| 176 | 15.39 | 0.1369 | 0.2962 | 0.5656 | 0.0000 | 0.537 |
| 177 | 15.86 | 0.2271 | 0.4186 | 0.7763 | 0.0000 | 0.380 |
| 178 | 16.20 | 0.1507 | 0.3141 | 0.5949 | 0.0000 | 0.507 |
| 179 | 16.44 | 0.2617 | 0.4675 | 0.8610 | 0.0000 | 0.340 |
| 180 | 17.00 | 0.2447 | 0.4519 | 0.8367 | 0.0000 | 0.352 |

Over the whole mesh at 300 K, with the branches numbered by frequency and the means weighted by heat capacity:

| Branch | Mean THz | Heat capacity (kJ/(m³ K)) | Mean speed (km/s) | Mean width (THz) | Particle conductivity (mW/(m K)) |
| --- | --- | --- | --- | --- | --- |
| 1 | 0.60 | 8.9 | 1.845 | 0.2721 | 14.5 |
| 2 | 0.77 | 14.0 | 0.512 | 0.1163 | 10.0 |
| 3 | 0.87 | 14.0 | 0.369 | 0.0723 | 3.9 |
| 4 | 0.97 | 14.1 | 0.439 | 0.0969 | 5.0 |
| 5 | 1.04 | 14.1 | 0.353 | 0.1858 | 1.3 |
| 6 | 1.12 | 14.1 | 0.295 | 0.0640 | 2.0 |
| 7 | 1.23 | 14.1 | 0.413 | 0.0780 | 2.7 |
| 8 | 1.32 | 14.1 | 0.429 | 0.1022 | 2.4 |
| 9 | 1.38 | 14.1 | 0.370 | 0.1638 | 1.5 |
| 10 | 1.47 | 14.1 | 0.443 | 0.1107 | 2.3 |
| 11 | 1.53 | 14.1 | 0.364 | 0.0930 | 1.8 |
| 12 | 1.59 | 14.1 | 0.384 | 0.1277 | 1.5 |
| 13 | 1.66 | 14.1 | 0.381 | 0.1918 | 1.6 |
| 14 | 1.72 | 14.1 | 0.473 | 0.1702 | 2.5 |
| 15 | 1.78 | 14.0 | 0.380 | 0.1637 | 1.8 |
| 16 | 1.85 | 14.0 | 0.458 | 0.1921 | 2.3 |
| 17 | 1.94 | 14.0 | 0.530 | 0.1387 | 1.9 |
| 18 | 2.02 | 14.0 | 0.514 | 0.1769 | 2.0 |
| 19 | 2.10 | 14.0 | 0.513 | 0.1756 | 1.7 |
| 20 | 2.16 | 14.0 | 0.539 | 0.1787 | 1.9 |
| 21 | 2.22 | 14.0 | 0.506 | 0.2183 | 1.5 |
| 22 | 2.28 | 14.0 | 0.450 | 0.2335 | 1.2 |
| 23 | 2.33 | 14.0 | 0.468 | 0.2309 | 1.5 |
| 24 | 2.42 | 14.0 | 0.545 | 0.2136 | 1.5 |
| 25 | 2.47 | 14.0 | 0.570 | 0.2590 | 1.5 |
| 26 | 2.54 | 14.0 | 0.550 | 0.2108 | 1.6 |
| 27 | 2.59 | 13.9 | 0.558 | 0.1652 | 1.8 |
| 28 | 2.64 | 13.9 | 0.583 | 0.1738 | 1.8 |
| 29 | 2.69 | 13.9 | 0.576 | 0.1807 | 1.7 |
| 30 | 2.76 | 13.9 | 0.549 | 0.1908 | 1.6 |
| 31 | 2.81 | 13.9 | 0.514 | 0.2000 | 1.4 |
| 32 | 2.87 | 13.9 | 0.444 | 0.2192 | 0.8 |
| 33 | 2.93 | 13.9 | 0.567 | 0.2434 | 1.4 |
| 34 | 3.01 | 13.9 | 0.579 | 0.2612 | 1.3 |
| 35 | 3.09 | 13.9 | 0.610 | 0.2315 | 1.7 |
| 36 | 3.16 | 13.8 | 0.537 | 0.2572 | 1.4 |
| 37 | 3.21 | 13.8 | 0.568 | 0.2547 | 1.3 |
| 38 | 3.28 | 13.8 | 0.682 | 0.2453 | 1.8 |
| 39 | 3.36 | 13.8 | 0.729 | 0.2641 | 2.0 |
| 40 | 3.42 | 13.8 | 0.789 | 0.2792 | 2.1 |
| 41 | 3.47 | 13.8 | 0.693 | 0.3425 | 1.5 |
| 42 | 3.53 | 13.8 | 0.735 | 0.3016 | 1.7 |
| 43 | 3.59 | 13.8 | 0.681 | 0.2813 | 1.5 |
| 44 | 3.64 | 13.7 | 0.702 | 0.2779 | 1.8 |
| 45 | 3.70 | 13.7 | 0.731 | 0.2812 | 1.7 |
| 46 | 3.76 | 13.7 | 0.736 | 0.3008 | 1.8 |
| 47 | 3.81 | 13.7 | 0.705 | 0.3166 | 1.8 |
| 48 | 3.86 | 13.7 | 0.751 | 0.2913 | 1.6 |
| 49 | 3.92 | 13.7 | 0.583 | 0.2941 | 1.1 |
| 50 | 3.98 | 13.7 | 0.586 | 0.2995 | 1.2 |
| 51 | 4.02 | 13.7 | 0.614 | 0.2890 | 1.2 |
| 52 | 4.08 | 13.7 | 0.571 | 0.2602 | 1.3 |
| 53 | 4.13 | 13.6 | 0.594 | 0.2705 | 1.3 |
| 54 | 4.20 | 13.6 | 0.748 | 0.2843 | 2.2 |
| 55 | 4.26 | 13.6 | 0.497 | 0.3011 | 0.8 |
| 56 | 4.32 | 13.6 | 0.555 | 0.2791 | 1.0 |
| 57 | 4.37 | 13.6 | 0.521 | 0.3142 | 1.1 |
| 58 | 4.44 | 13.6 | 0.590 | 0.3477 | 1.1 |
| 59 | 4.51 | 13.5 | 0.575 | 0.3292 | 1.4 |
| 60 | 4.58 | 13.5 | 0.662 | 0.3299 | 1.3 |
| 61 | 4.66 | 13.5 | 0.640 | 0.3281 | 1.3 |
| 62 | 4.71 | 13.5 | 0.591 | 0.3118 | 0.9 |
| 63 | 4.77 | 13.5 | 0.606 | 0.3197 | 1.2 |
| 64 | 4.83 | 13.5 | 0.546 | 0.3301 | 0.8 |
| 65 | 4.88 | 13.4 | 0.569 | 0.3324 | 0.9 |
| 66 | 4.94 | 13.4 | 0.587 | 0.3452 | 1.1 |
| 67 | 5.00 | 13.4 | 0.533 | 0.3383 | 0.9 |
| 68 | 5.05 | 13.4 | 0.384 | 0.3556 | 0.6 |
| 69 | 5.11 | 13.4 | 0.561 | 0.3556 | 1.0 |
| 70 | 5.16 | 13.4 | 0.501 | 0.3280 | 0.9 |
| 71 | 5.23 | 13.3 | 0.492 | 0.3443 | 1.1 |
| 72 | 5.29 | 13.3 | 0.498 | 0.3389 | 1.0 |
| 73 | 5.37 | 13.3 | 0.687 | 0.3632 | 1.6 |
| 74 | 5.44 | 13.3 | 0.591 | 0.3756 | 1.2 |
| 75 | 5.49 | 13.3 | 0.749 | 0.3438 | 2.5 |
| 76 | 5.56 | 13.2 | 0.627 | 0.3416 | 1.3 |
| 77 | 5.63 | 13.2 | 0.569 | 0.3621 | 0.9 |
| 78 | 5.72 | 13.2 | 0.536 | 0.3580 | 1.1 |
| 79 | 5.79 | 13.2 | 0.746 | 0.3403 | 2.4 |
| 80 | 5.87 | 13.1 | 0.580 | 0.3293 | 1.0 |
| 81 | 6.00 | 13.1 | 0.618 | 0.3824 | 1.0 |
| 82 | 6.06 | 13.1 | 0.553 | 0.4023 | 0.9 |
| 83 | 6.13 | 13.1 | 0.527 | 0.3929 | 0.8 |
| 84 | 6.18 | 13.0 | 0.415 | 0.3903 | 0.5 |
| 85 | 6.23 | 13.0 | 0.402 | 0.3787 | 0.6 |
| 86 | 6.27 | 13.0 | 0.432 | 0.4096 | 0.6 |
| 87 | 6.33 | 13.0 | 0.446 | 0.3509 | 0.6 |
| 88 | 6.39 | 13.0 | 0.388 | 0.3636 | 0.5 |
| 89 | 6.45 | 13.0 | 0.350 | 0.4050 | 0.4 |
| 90 | 6.50 | 12.9 | 0.369 | 0.3953 | 0.3 |
| 91 | 6.54 | 12.9 | 0.357 | 0.4081 | 0.4 |
| 92 | 6.59 | 12.9 | 0.354 | 0.3765 | 0.3 |
| 93 | 6.64 | 12.9 | 0.363 | 0.3771 | 0.3 |
| 94 | 6.68 | 12.9 | 0.303 | 0.3592 | 0.3 |
| 95 | 6.73 | 12.9 | 0.244 | 0.3736 | 0.2 |
| 96 | 6.78 | 12.8 | 0.355 | 0.3809 | 0.3 |
| 97 | 6.82 | 12.8 | 0.466 | 0.3659 | 0.5 |
| 98 | 6.87 | 12.8 | 0.331 | 0.3572 | 0.3 |
| 99 | 6.93 | 12.8 | 0.216 | 0.3676 | 0.1 |
| 100 | 7.03 | 12.7 | 0.356 | 0.3672 | 0.3 |
| 101 | 7.07 | 12.7 | 0.461 | 0.3675 | 0.8 |
| 102 | 7.12 | 12.7 | 0.363 | 0.3771 | 0.3 |
| 103 | 7.18 | 12.7 | 0.338 | 0.3841 | 0.3 |
| 104 | 7.24 | 12.7 | 0.385 | 0.3766 | 0.4 |
| 105 | 7.32 | 12.6 | 0.357 | 0.3952 | 0.4 |
| 106 | 7.37 | 12.6 | 0.417 | 0.4056 | 0.4 |
| 107 | 7.44 | 12.6 | 0.359 | 0.4014 | 0.3 |
| 108 | 7.52 | 12.6 | 0.549 | 0.3886 | 0.7 |
| 109 | 7.59 | 12.5 | 0.405 | 0.3986 | 0.4 |
| 110 | 7.64 | 12.5 | 0.362 | 0.4000 | 0.3 |
| 111 | 7.69 | 12.5 | 0.281 | 0.4186 | 0.2 |
| 112 | 7.74 | 12.5 | 0.470 | 0.4003 | 0.6 |
| 113 | 7.81 | 12.4 | 0.386 | 0.4245 | 0.3 |
| 114 | 7.88 | 12.4 | 0.361 | 0.4096 | 0.3 |
| 115 | 7.96 | 12.4 | 0.312 | 0.3878 | 0.2 |
| 116 | 8.03 | 12.4 | 0.557 | 0.3784 | 0.9 |
| 117 | 8.09 | 12.3 | 0.362 | 0.3633 | 0.3 |
| 118 | 8.16 | 12.3 | 0.397 | 0.3792 | 0.5 |
| 119 | 8.21 | 12.3 | 0.414 | 0.3768 | 0.4 |
| 120 | 8.29 | 12.2 | 0.334 | 0.3871 | 0.2 |
| 121 | 8.37 | 12.2 | 0.392 | 0.3847 | 0.4 |
| 122 | 8.43 | 12.2 | 0.371 | 0.3331 | 0.4 |
| 123 | 8.49 | 12.2 | 0.342 | 0.3558 | 0.3 |
| 124 | 8.54 | 12.1 | 0.274 | 0.3872 | 0.2 |
| 125 | 8.62 | 12.1 | 0.398 | 0.3927 | 0.3 |
| 126 | 8.67 | 12.1 | 0.313 | 0.4010 | 0.2 |
| 127 | 8.75 | 12.0 | 0.318 | 0.4111 | 0.2 |
| 128 | 8.81 | 12.0 | 0.265 | 0.3968 | 0.1 |
| 129 | 8.86 | 12.0 | 0.302 | 0.4218 | 0.2 |
| 130 | 8.92 | 12.0 | 0.418 | 0.4183 | 0.3 |
| 131 | 8.97 | 11.9 | 0.480 | 0.4177 | 0.4 |
| 132 | 9.02 | 11.9 | 0.404 | 0.4365 | 0.4 |
| 133 | 9.11 | 11.9 | 0.454 | 0.4321 | 0.4 |
| 134 | 9.20 | 11.8 | 0.405 | 0.4067 | 0.4 |
| 135 | 9.27 | 11.8 | 0.391 | 0.3843 | 0.3 |
| 136 | 9.34 | 11.8 | 0.521 | 0.4224 | 0.5 |
| 137 | 9.40 | 11.8 | 0.460 | 0.3958 | 0.4 |
| 138 | 9.45 | 11.7 | 0.394 | 0.3773 | 0.3 |
| 139 | 9.53 | 11.7 | 0.289 | 0.3876 | 0.2 |
| 140 | 9.59 | 11.7 | 0.379 | 0.4089 | 0.3 |
| 141 | 9.65 | 11.6 | 0.471 | 0.4200 | 0.5 |
| 142 | 9.74 | 11.6 | 0.431 | 0.4101 | 0.4 |
| 143 | 9.81 | 11.6 | 0.524 | 0.4074 | 0.6 |
| 144 | 9.89 | 11.5 | 0.655 | 0.4060 | 0.8 |
| 145 | 9.94 | 11.5 | 0.590 | 0.3906 | 0.7 |
| 146 | 10.02 | 11.5 | 0.436 | 0.4749 | 0.3 |
| 147 | 10.07 | 11.4 | 0.330 | 0.4882 | 0.2 |
| 148 | 10.14 | 11.4 | 0.234 | 0.4738 | 0.1 |
| 149 | 10.20 | 11.4 | 0.328 | 0.4709 | 0.2 |
| 150 | 10.28 | 11.3 | 0.452 | 0.4618 | 0.3 |
| 151 | 10.33 | 11.3 | 0.482 | 0.4418 | 0.4 |
| 152 | 10.40 | 11.3 | 0.457 | 0.4671 | 0.5 |
| 153 | 10.48 | 11.3 | 0.218 | 0.6031 | 0.1 |
| 154 | 10.53 | 11.2 | 0.382 | 0.4663 | 0.3 |
| 155 | 10.59 | 11.2 | 0.367 | 0.4439 | 0.3 |
| 156 | 10.68 | 11.2 | 0.449 | 0.4424 | 0.5 |
| 157 | 10.73 | 11.1 | 0.357 | 0.4690 | 0.2 |
| 158 | 10.86 | 11.1 | 0.252 | 0.4246 | 0.2 |
| 159 | 10.98 | 11.0 | 0.574 | 0.4321 | 0.9 |
| 160 | 11.13 | 10.9 | 0.638 | 0.4570 | 0.6 |
| 161 | 11.28 | 10.9 | 0.577 | 0.4643 | 0.5 |
| 162 | 11.45 | 10.8 | 0.555 | 0.3696 | 0.6 |
| 163 | 11.55 | 10.7 | 0.547 | 0.4293 | 0.6 |
| 164 | 11.64 | 10.7 | 0.742 | 0.4586 | 0.9 |
| 165 | 11.73 | 10.6 | 0.781 | 0.4737 | 1.0 |
| 166 | 11.91 | 10.5 | 0.692 | 0.4782 | 0.9 |
| 167 | 12.05 | 10.5 | 0.815 | 0.5274 | 0.9 |
| 168 | 12.25 | 10.4 | 0.830 | 0.4843 | 1.0 |
| 169 | 12.38 | 10.3 | 0.980 | 0.5067 | 1.4 |
| 170 | 12.52 | 10.2 | 1.080 | 0.5043 | 1.5 |
| 171 | 12.81 | 10.1 | 1.310 | 0.5904 | 1.8 |
| 172 | 13.03 | 10.0 | 1.585 | 0.4979 | 3.7 |
| 173 | 14.13 | 9.4 | 0.330 | 0.4253 | 0.2 |
| 174 | 14.19 | 9.4 | 0.371 | 0.3734 | 0.2 |
| 175 | 14.82 | 9.0 | 0.581 | 0.2250 | 1.0 |
| 176 | 14.93 | 9.0 | 0.654 | 0.4284 | 0.6 |
| 177 | 15.67 | 8.6 | 0.252 | 0.4475 | 0.1 |
| 178 | 15.95 | 8.4 | 0.343 | 0.2166 | 0.3 |
| 179 | 16.10 | 8.4 | 0.560 | 0.3178 | 0.6 |
| 180 | 16.40 | 8.2 | 0.737 | 0.3183 | 0.9 |

The heat capacity comes to 2.26 MJ/(m³ K), and the last column to 0.197 W/(m K). The mean mode moves at 0.51 km/s and has a width of 0.33 THz, against a mean spacing between branches of 17.00/180 = 0.094 THz. Weighted by the particle conductivity, the median speed is 0.95 km/s, the median lifetime 0.63 ps and the median mean free path 0.68 nm.

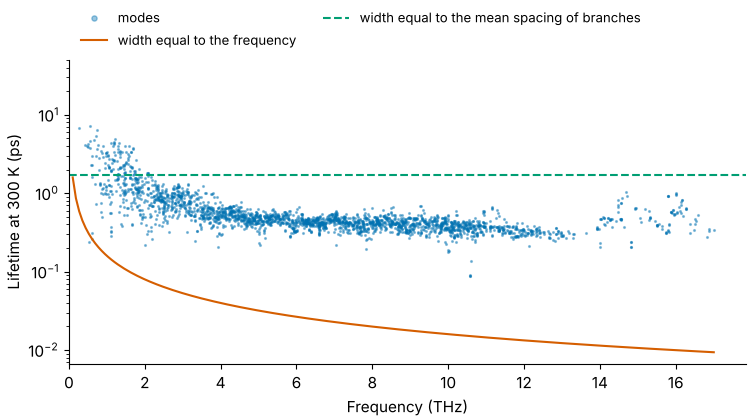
The lifetimes at 300 K of 2,500 modes of S20, picked at random from the mesh's distinct wave vectors. Modes below the dashed line overlap their neighbours, as do some above it where branches crowd. Below the solid line a mode would hardly oscillate, and 2 of those drawn lie there.

#### The conductivity

Conductivities are in W/(m K). x, y and z are the Cartesian axes in which the conventional cell's unit vectors are a = (−1.000, 0.000, 0.000), b = (0.000, 1.000, 0.000), c = (0.039, 0.000, −0.999).

| T (K) | xx | yy | zz | yz | xz | xy | Mean as particles | Mean between branches | Mean in total | Width ÷ frequency, capped at 100%, mean by heat capacity |
| --- | --- | --- | --- | --- | --- | --- | --- | --- | --- | --- |
| 50 | 0.417 | 1.712 | 0.419 | 0.000 | 0.073 | 0.000 | 0.756 | 0.094 | 0.849 | 1.2% |
| 100 | 0.420 | 1.473 | 0.428 | 0.000 | 0.025 | 0.000 | 0.472 | 0.301 | 0.774 | 2.3% |
| 150 | 0.483 | 1.397 | 0.492 | 0.000 | 0.011 | 0.000 | 0.348 | 0.442 | 0.791 | 3.3% |
| 200 | 0.529 | 1.336 | 0.539 | 0.000 | 0.004 | 0.000 | 0.278 | 0.524 | 0.801 | 4.4% |
| 300 | 0.578 | 1.225 | 0.592 | 0.000 | −0.001 | 0.000 | 0.197 | 0.601 | 0.799 | 6.4% |
| 400 | 0.600 | 1.136 | 0.620 | 0.000 | −0.004 | 0.000 | 0.152 | 0.633 | 0.785 | 8.4% |
| 500 | 0.611 | 1.065 | 0.637 | 0.000 | −0.006 | 0.000 | 0.124 | 0.647 | 0.771 | 10.4% |
| 600 | 0.616 | 1.009 | 0.647 | 0.000 | −0.007 | 0.000 | 0.104 | 0.653 | 0.757 | 12.4% |
| 750 | 0.618 | 0.941 | 0.657 | 0.000 | −0.007 | 0.000 | 0.084 | 0.655 | 0.739 | 15.5% |
| 900 | 0.616 | 0.888 | 0.661 | 0.000 | −0.008 | 0.000 | 0.070 | 0.652 | 0.722 | 18.5% |

At 300 K the principal values are 0.578, 0.593 and 1.23, and the terms between branches give 75% of the mean. From 300 to 600 K the mean goes as T to the power −0.08, where particles with a classical heat capacity would give −1. The value at 50 K hangs on few modes, and is the least sure.

With the heat capacity C, the mean conductivity gives the diffusivity κ/C, which sets how fast a change of temperature spreads, and the effusivity √(κC), which sets how much heat a surface takes up.

| T (K) | κ (W/(m K)) | C (MJ/(m³ K)) | Diffusivity (mm²/s) | Effusivity (W √s/(m² K)) |
| --- | --- | --- | --- | --- |
| 100 | 0.774 | 1.27 | 0.609 | 990 |
| 300 | 0.799 | 2.26 | 0.353 | 1340 |
| 600 | 0.757 | 2.46 | 0.307 | 1370 |

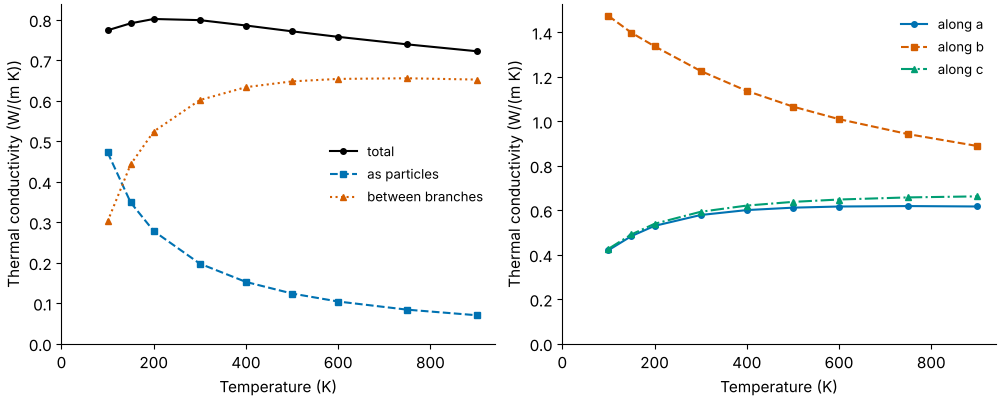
The lattice's thermal conductivity of S20, from the first run (on a mesh, with Lorentzian lines), as the mean over directions with its two parts (left), and in total along the conventional cell's axes (right).

#### Which phonons carry it

| Frequency (THz) | Particle conductivity at 300 K (mW/(m K)) |
| --- | --- |
| 0.00 to 0.85 | 30.7 |
| 0.85 to 1.70 | 24.6 |
| 1.70 to 2.55 | 20.5 |
| 2.55 to 3.40 | 20.7 |
| 3.40 to 4.25 | 22.2 |
| 4.25 to 5.10 | 13.5 |
| 5.10 to 5.95 | 15.4 |
| 5.95 to 6.80 | 7.3 |
| 6.80 to 7.65 | 5.8 |
| 7.65 to 8.50 | 4.8 |
| 8.50 to 9.35 | 4.1 |
| 9.35 to 10.20 | 4.8 |
| 10.20 to 11.05 | 3.4 |
| 11.05 to 11.90 | 4.7 |
| 11.90 to 12.75 | 6.4 |
| 12.75 to 13.60 | 3.7 |
| 13.60 to 14.45 | 1.1 |
| 14.45 to 15.30 | 1.4 |
| 15.30 to 16.15 | 0.8 |
| 16.15 to 17.01 | 1.3 |

| Mean free path up to (nm) | Share of the particle conductivity |
| --- | --- |
| 0.12 | 1.4% |
| 0.24 | 9.1% |
| 0.48 | 33.0% |
| 0.96 | 64.8% |
| 1.9 | 82.4% |
| 3.9 | 88.3% |
| 7.7 | 92.4% |
| 15 | 98.4% |

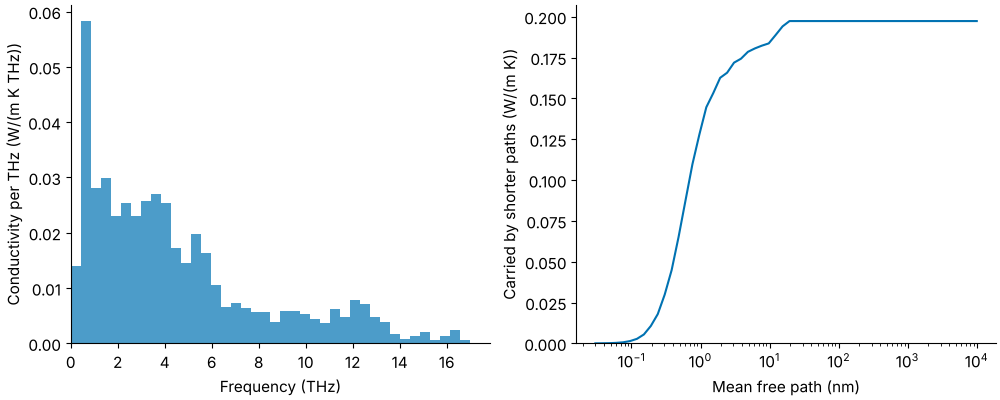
Which phonons of S20 carry the particle part of the conductivity at 300 K, by frequency (left) and accumulated over mean free path (right). Half of it comes from under 3.5 THz, and half from paths shorter than 0.68 nm.

Walls a distance L apart add a rate of about v/L to each mode. This is the mean conductivity with them, taking the terms between branches as unchanged, beside that of an isotopically pure crystal.

| T (K) | Large crystal | L = 10 nm | L = 30 nm | L = 100 nm | L = 1,000 nm | No isotopes |
| --- | --- | --- | --- | --- | --- | --- |
| 100 | 0.774 | 0.629 | 0.699 | 0.743 | 0.770 | 0.776 |
| 300 | 0.799 | 0.775 | 0.788 | 0.795 | 0.798 | 0.799 |
| 600 | 0.757 | 0.750 | 0.755 | 0.756 | 0.757 | 0.757 |

#### Convergence

At 300 K, as means over directions in W/(m K):

| Run | Wave vectors | Range of the constants (Å) | As particles | Between branches | Total |
| --- | --- | --- | --- | --- | --- |
| Main | 99 | 5.59 | 0.197 | 0.601 | 0.799 |
| Coarser mesh | 27 | 5.59 | 0.206 | 0.586 | 0.792 |
| Coarser mesh and shorter range | 27 | 4.58 | 0.214 | 0.585 | 0.799 |

The runs' differences give an error bar on the mean at 300 K. Where the finer mesh gives more, what a mesh misses is taken to go as its spacing.

| Source | Arithmetic | Change (W/(m K)) |
| --- | --- | --- |
| Mesh, carried on to an endless one | (0.799 − 0.792)/(∛(99/27) − 1) | 0.013 |
| Range of the constants | 0.799 − 0.792 | 0.007 |

The root of the sum of their squares is 0.015 W/(m K).

A finite mesh misses the longest sound waves, and relaxation times treat collisions that keep the crystal momentum as if they resisted the flow. Both tend to make the value too low, and leaving out four-phonon scattering and defects makes it too high.

### The polymorph's values

At 300 K the mean is 0.799 ± 0.015 W/(m K). That bar is the mean's alone, and covers the mesh and the range of the third-order constants, but those constants weren't tested against DFT for S20. It doesn't cover the harmonic supercell's size, four-phonon scattering, the shift of frequencies with temperature or defects, which may matter more.

At 300 K S20 conducts 0.578, 1.23 and 0.592 W/(m K) along its conventional axes a, b and c. Half of its particle part comes from mean free paths under 0.68 nm, and grains of 30 nm would bring the mean down to 0.788 W/(m K).

With the force constants interpolated between the supercell's own wave vectors, S20 has imaginary modes down to 1.62i THz, which are left out of any sum that meets them. At q = (−1/4, −1/2, −1/4) in the conventional cell's reciprocal axes, interpolation gives 1.62i THz, and a supercell that holds that wave vector gives 1.60i THz. So the structure may distort when cold, and values that hang on the lowest modes are unsure. In S20 45% of the rms force at 600 K isn't harmonic, so its values at that temperature and above are rough. No separate long-range electric term is added to the phonons, so the splitting of longitudinal from transverse optical modes is missing at Γ and rough near it. The values are for a perfect crystal, and assume that the phase survives at each temperature.

These are the first run's values, on a mesh. Those of the later run, with no mesh, replace them.

Further known sources of error: the mesh of k-points or wave vectors.

## Inelastic neutron scattering of polymorph S20

The phonons here are calculated in the learned interatomic potential that was used for the structure search.

A neutron that creates a phonon loses that phonon's energy, so the scattering at each momentum transfer Q maps the spectrum. For one mode of angular frequency ω and eigenvector e, the strength is |Σ b·exp(−Q·U·Q/2)·(Q·e)/√m|²·(n + 1)·ħ/(2ω). Σ runs over the primitive cell's N atoms, b is the natural element's coherent scattering length in pymatgen's table, U the atom's mean square displacement, m its mass and n the mode's occupation. The dynamical matrix is taken at Q with the atoms' positions in its phases, so e already holds the phase factor through which the atoms interfere. S(Q, E) is the sum of the strengths in an energy bin, averaged over the directions of Q, and divided by N and by the bin's width. Modes under 0.1 THz are left out.

### Polymorph S20

The phonons are the learned potential's, from a supercell of 2760 atoms. In each of 40 shells of Q, 0.25 1/Å thick, 100 vectors were drawn at random. The table gives S(Q, E) in thousandths of fm² per meV and atom, averaged over ranges of Q in 1/Å. Empty rows are skipped. Below the optical modes the scattering comes from few of the vectors, and is the least sure. Warming fills the low modes, but its thermal factor also weakens every one-phonon line, so the warm spectrum can lie under the cold one at high energies.

| Energy (meV) | 20 K, Q 0 to 2 | 20 K, Q 2 to 4 | 20 K, Q 4 to 6 | 20 K, Q 6 to 8 | 20 K, Q 8 to 10 | 300 K, Q 2 to 10 |
| --- | --- | --- | --- | --- | --- | --- |
| 0.0 to 1.8 | 0.7 | 6.7 | 20.9 | 36.1 | 57.7 | 161.6 |
| 1.8 to 3.7 | 3.0 | 32.2 | 75.8 | 154.3 | 200.8 | 364.1 |
| 3.7 to 5.5 | 4.0 | 38.0 | 97.7 | 171.9 | 247.6 | 333.2 |
| 5.5 to 7.3 | 2.6 | 41.1 | 94.5 | 184.0 | 253.7 | 297.1 |
| 7.3 to 9.1 | 2.6 | 37.3 | 85.7 | 157.5 | 232.2 | 219.2 |
| 9.1 to 11.0 | 2.3 | 36.0 | 86.9 | 150.8 | 223.7 | 189.5 |
| 11.0 to 12.8 | 2.0 | 31.8 | 76.2 | 132.8 | 204.1 | 153.0 |
| 12.8 to 14.6 | 2.0 | 27.9 | 63.6 | 110.5 | 163.0 | 114.7 |
| 14.6 to 16.5 | 2.3 | 29.8 | 70.1 | 120.8 | 183.9 | 115.2 |
| 16.5 to 18.3 | 2.7 | 30.1 | 67.8 | 118.0 | 175.2 | 104.2 |
| 18.3 to 20.1 | 2.8 | 26.5 | 63.1 | 109.9 | 162.4 | 89.3 |
| 20.1 to 21.9 | 2.9 | 25.7 | 63.5 | 106.1 | 161.1 | 82.7 |
| 21.9 to 23.8 | 1.8 | 16.4 | 39.6 | 69.0 | 102.9 | 52.4 |
| 23.8 to 25.6 | 2.3 | 19.5 | 46.0 | 82.4 | 122.8 | 57.7 |
| 25.6 to 27.4 | 3.2 | 26.3 | 65.2 | 113.4 | 161.4 | 73.5 |
| 27.4 to 29.2 | 3.3 | 24.6 | 60.6 | 106.2 | 154.8 | 69.9 |
| 29.2 to 31.1 | 2.3 | 18.5 | 46.7 | 82.1 | 119.7 | 54.3 |
| 31.1 to 32.9 | 2.4 | 16.9 | 43.1 | 77.0 | 109.6 | 49.2 |
| 32.9 to 34.7 | 2.1 | 15.9 | 39.6 | 72.3 | 102.3 | 45.3 |
| 34.7 to 36.6 | 2.6 | 16.2 | 44.1 | 74.7 | 109.0 | 47.2 |
| 36.6 to 38.4 | 2.6 | 13.7 | 37.3 | 64.3 | 90.2 | 39.6 |
| 38.4 to 40.2 | 2.6 | 12.1 | 34.4 | 59.4 | 84.6 | 36.9 |
| 40.2 to 42.0 | 3.1 | 11.9 | 35.0 | 61.5 | 81.7 | 36.1 |
| 42.0 to 43.9 | 3.0 | 10.3 | 29.8 | 53.9 | 74.1 | 31.8 |
| 43.9 to 45.7 | 2.1 | 7.1 | 20.4 | 37.2 | 49.9 | 21.6 |
| 45.7 to 47.5 | 1.5 | 5.6 | 14.4 | 24.8 | 35.0 | 14.4 |
| 47.5 to 49.4 | 1.3 | 5.6 | 14.0 | 25.2 | 35.3 | 14.5 |
| 49.4 to 51.2 | 1.0 | 4.0 | 10.5 | 18.4 | 23.7 | 10.3 |
| 51.2 to 53.0 | 0.5 | 2.5 | 6.7 | 11.8 | 16.5 | 6.7 |
| 53.0 to 54.8 | 0.4 | 1.6 | 4.8 | 8.8 | 12.2 | 4.8 |
| 54.8 to 56.7 | 0.0 | 0.2 | 0.5 | 1.0 | 1.2 | 0.5 |
| 56.7 to 58.5 | 0.3 | 1.6 | 4.3 | 7.9 | 11.2 | 3.0 |
| 58.5 to 60.3 | 0.3 | 2.3 | 5.3 | 10.7 | 14.0 | 3.8 |
| 60.3 to 62.2 | 0.2 | 1.1 | 3.4 | 5.7 | 9.1 | 2.2 |
| 62.2 to 64.0 | 0.2 | 1.0 | 2.5 | 4.3 | 5.1 | 1.6 |
| 64.0 to 65.8 | 0.4 | 2.3 | 6.3 | 10.4 | 16.0 | 4.2 |
| 65.8 to 67.6 | 0.3 | 1.9 | 5.0 | 8.0 | 13.4 | 3.0 |
| 67.6 to 69.5 | 0.1 | 0.7 | 1.6 | 2.2 | 3.8 | 0.9 |
| 69.5 to 71.3 | 0.0 | 0.3 | 0.5 | 1.0 | 1.5 | 0.3 |

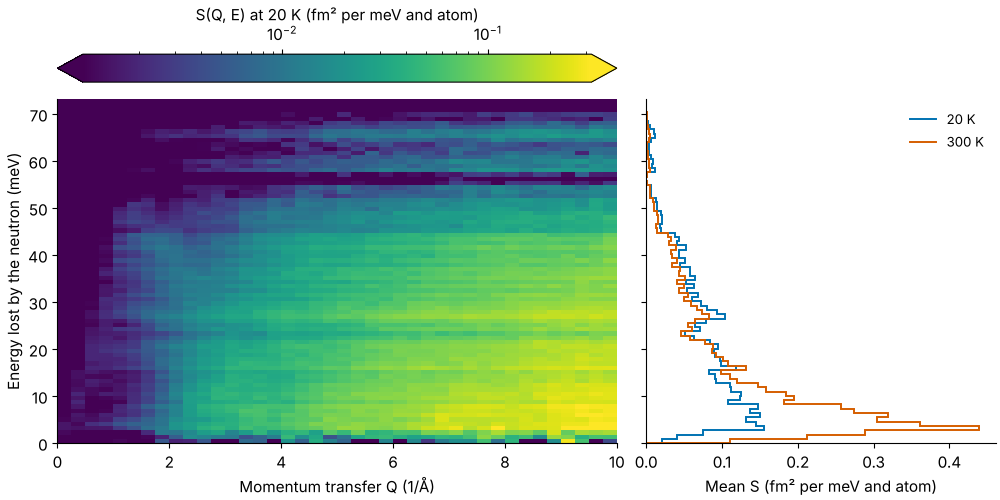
The coherent one-phonon scattering by a powder of S20 at 20 K (left, on a logarithmic scale), and its mean over Q from 2 to 10 1/Å at two temperatures (right). The speckle comes from sampling 100 vectors in each shell of Q.

These are the peaks of the mean spectrum at 20 K. A peak is a bin, 0.91 meV wide, that stands over three combined standard errors above the dip between it and any higher one. The search starts after the first bin that lies wholly above 0.1 THz, and at most the ten highest are listed.

| Energy (meV) | THz | S (fm² per meV and atom) | Standard error of S over ten batches of directions |
| --- | --- | --- | --- |
| 3.2 | 0.77 | 0.1560 | ±0.0061 |
| 5.9 | 1.44 | 0.1499 | ±0.0030 |
| 7.8 | 1.88 | 0.1480 | ±0.0019 |
| 10.5 | 2.54 | 0.1248 | ±0.0014 |
| 16.0 | 3.87 | 0.1190 | ±0.0011 |
| 24.2 | 5.86 | 0.0713 | ±0.0009 |
| 27.0 | 6.52 | 0.1041 | ±0.0011 |
| 31.5 | 7.62 | 0.0688 | ±0.0010 |
| 33.4 | 8.07 | 0.0631 | ±0.0012 |
| 35.2 | 8.51 | 0.0648 | ±0.0006 |

### Limits

As a test, six supercells were drawn from the harmonic phonons' own distribution of displacements, with zero-point motion. This is the rms force that the harmonic constants miss in them, as a share of the whole, at the first of 100, 300 and 600 K where it passes 40%. The test's supercell is smaller than the phonons', and has harmonic constants of its own. A large share need not shift an element's mean frequency much.

| T (K) | All atoms of S20 | F | K | Ca | Rb | Au |
| --- | --- | --- | --- | --- | --- | --- |
| 600 | 45% | 45% | 56% | 46% | 46% | 40% |

The bars cover the sampling alone. Incoherent scattering, absorption, scattering by several phonons and the modes' widths are left out, as is which Q and E an instrument can reach. With the force constants interpolated between the supercell's own wave vectors, S20 has imaginary modes down to 1.62i THz, which are left out of any sum that meets them. At q = (−1/4, −1/2, −1/4) in the conventional cell's reciprocal axes, interpolation gives 1.62i THz, and a supercell that holds that wave vector gives 1.60i THz. So the structure may distort when cold, and values that hang on the lowest modes are unsure. In S20 45% of the rms force at 600 K isn't harmonic, so its values at that temperature and above are rough. No separate long-range electric term is added to the phonons, so the splitting of longitudinal from transverse optical modes is missing at Γ and rough near it.

## Powder patterns and thermal motion of polymorph S20

DFT here is VASP in r²SCAN+rVV10.

The phonons here are calculated in the learned interatomic potential that was used for the structure search.

A powder pattern is how a laboratory would recognise the phase. The lines' places follow from the cell by Bragg's law, λ = 2d sin θ, and their strengths from the structure factor F = Σ f·exp(−2π² g·U·g)·exp(2πi g·r), summed over the atoms. Here g is the reciprocal vector of length 1/d, r an atom's place, U its tensor of mean square displacements, and f its scattering strength. For X-rays f starts at the atomic number and falls with sin θ/λ, and for neutrons it's a fixed length, which doesn't grow with the atomic number. Both come from standard tables for neutral, natural atoms. The wavelength is set to λ = 1.5406 Å (copper Kα₁) throughout.

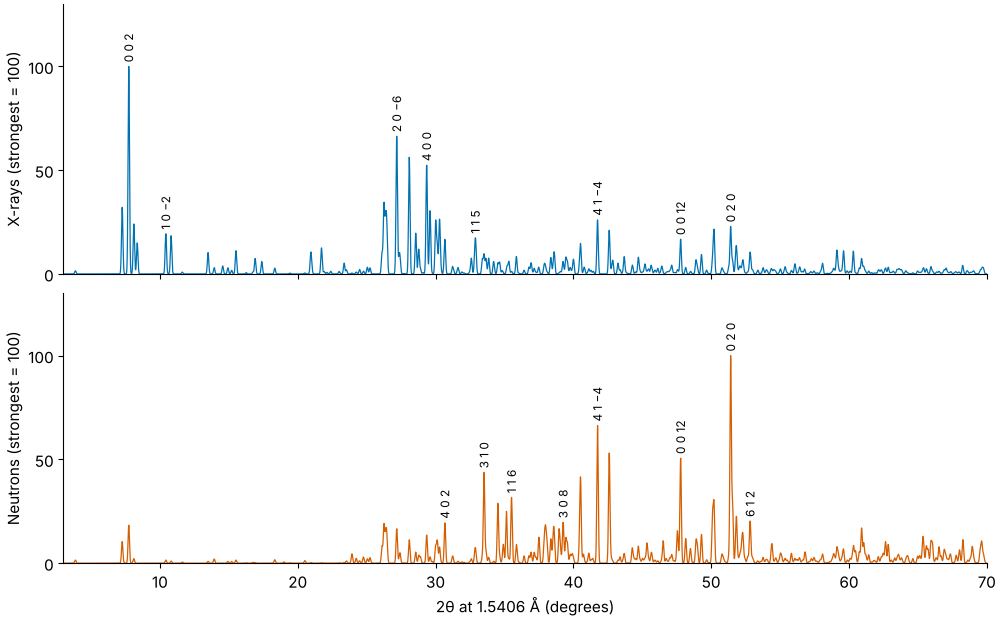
The calculated powder pattern of S20, for X-rays (top) and neutrons (bottom). Lines are given a full width of 0.12°, and some strong peaks are labelled, in the conventional cell of S20, by the reflection that adds the most at their top.

### Polymorph S20

DFT's static cell, in Pm, has a = 12.064, b = 3.532 and c = 22.700 Å, with α = 90.0°, β = 92.1° and γ = 90.0°. The thermal strain comes from the learned potential's phonons in twelve strained cells. To first order it is the elastic compliance times Σ E·γ/V, where E is a mode's energy with its zero-point part, γ its Grüneisen tensor and V the volume. At 300 K that gives 0.86%, 0.55% and 0.61% along a, b and c. The cell then has a = 12.167, b = 3.552 and c = 22.837 Å, with α = 90.0°, β = 92.1° and γ = 90.0°, which is 2.0% larger in volume. The fractional coordinates are left as DFT's.

#### Thermal motion

An atom of mass m has U = Σ E·e·e*/(m·ω²), averaged over the mesh's wave vectors and summed over the branches, where E is a mode's energy with its zero-point part and e the atom's part of its eigenvector. These come from the learned potential's harmonic phonons, on a mesh of 18×6×2. A finite mesh misses a little of the longest waves' motion. At 300 K the distinct sites have the following, in Å², with B = 8π²U for the mean.

| Element and Wyckoff letter | x | y | z | Least U | Middle | Greatest | Mean U | B |
| --- | --- | --- | --- | --- | --- | --- | --- | --- |
| F b | 0.5367 | 0.5000 | 0.4700 | 0.0133 | 0.0153 | 0.0162 | 0.0149 | 1.18 |
| F b | 0.9032 | 0.5000 | 0.4780 | 0.0116 | 0.0165 | 0.0405 | 0.0229 | 1.81 |
| F b | 0.6109 | 0.5000 | 0.3137 | 0.0107 | 0.0123 | 0.0140 | 0.0124 | 0.98 |
| F b | 0.8654 | 0.5000 | 0.1334 | 0.0091 | 0.0109 | 0.0190 | 0.0130 | 1.03 |
| F a | 0.0452 | 0.0000 | 0.1700 | 0.0118 | 0.0122 | 0.0131 | 0.0124 | 0.98 |
| F b | 0.8532 | 0.5000 | 0.3286 | 0.0094 | 0.0121 | 0.0401 | 0.0205 | 1.62 |
| F a | 0.7423 | 0.0000 | 0.0410 | 0.0085 | 0.0109 | 0.0219 | 0.0138 | 1.09 |
| F b | 0.3994 | 0.5000 | 0.1341 | 0.0130 | 0.0141 | 0.0332 | 0.0201 | 1.59 |
| F a | 0.0593 | 0.0000 | 0.2902 | 0.0100 | 0.0126 | 0.0197 | 0.0141 | 1.11 |
| F b | 0.3286 | 0.5000 | 0.3315 | 0.0117 | 0.0122 | 0.0320 | 0.0186 | 1.47 |
| F a | 0.6334 | 0.0000 | 0.2251 | 0.0093 | 0.0098 | 0.0104 | 0.0098 | 0.78 |
| F b | 0.1979 | 0.5000 | 0.2278 | 0.0105 | 0.0123 | 0.0201 | 0.0143 | 1.13 |
| F a | 0.4056 | 0.0000 | 0.2379 | 0.0090 | 0.0105 | 0.0342 | 0.0179 | 1.41 |
| F b | 0.1738 | 0.5000 | 0.0587 | 0.0178 | 0.0222 | 0.0258 | 0.0219 | 1.73 |
| F b | 0.1615 | 0.5000 | 0.4147 | 0.0197 | 0.0362 | 0.0610 | 0.0390 | 3.08 |
| F a | 0.8525 | 0.0000 | 0.2306 | 0.0095 | 0.0102 | 0.0215 | 0.0137 | 1.09 |
| F a | 0.7222 | 0.0000 | 0.4127 | 0.0086 | 0.0123 | 0.0256 | 0.0155 | 1.22 |
| F b | 0.6310 | 0.5000 | 0.1384 | 0.0095 | 0.0104 | 0.0143 | 0.0114 | 0.90 |
| F b | 0.5412 | 0.5000 | 0.9762 | 0.0130 | 0.0159 | 0.0319 | 0.0203 | 1.60 |
| F b | 0.9108 | 0.5000 | 0.9743 | 0.0137 | 0.0145 | 0.0155 | 0.0146 | 1.15 |
| F b | 0.5942 | 0.5000 | 0.8203 | 0.0092 | 0.0118 | 0.0237 | 0.0149 | 1.18 |
| F b | 0.8444 | 0.5000 | 0.6430 | 0.0103 | 0.0116 | 0.0155 | 0.0124 | 0.98 |
| F b | 0.0922 | 0.5000 | 0.6279 | 0.0110 | 0.0218 | 0.0302 | 0.0210 | 1.66 |
| F b | 0.8283 | 0.5000 | 0.8260 | 0.0093 | 0.0111 | 0.0375 | 0.0193 | 1.52 |
| F a | 0.7180 | 0.0000 | 0.5403 | 0.0087 | 0.0123 | 0.0244 | 0.0152 | 1.20 |
| F a | 0.4071 | 0.0000 | 0.6628 | 0.0106 | 0.0113 | 0.0142 | 0.0120 | 0.95 |
| F a | 0.0691 | 0.0000 | 0.7143 | 0.0103 | 0.0113 | 0.0226 | 0.0147 | 1.16 |
| F b | 0.0614 | 0.5000 | 0.8147 | 0.0124 | 0.0153 | 0.0163 | 0.0147 | 1.16 |
| F a | 0.6132 | 0.0000 | 0.7231 | 0.0094 | 0.0100 | 0.0248 | 0.0147 | 1.16 |
| F b | 0.2637 | 0.5000 | 0.7135 | 0.0099 | 0.0122 | 0.0167 | 0.0129 | 1.02 |
| F a | 0.4157 | 0.0000 | 0.7803 | 0.0114 | 0.0125 | 0.0131 | 0.0123 | 0.97 |
| F b | 0.2868 | 0.5000 | 0.5808 | 0.0181 | 0.0302 | 0.0576 | 0.0353 | 2.79 |
| F b | 0.2867 | 0.5000 | 0.8955 | 0.0178 | 0.0259 | 0.0333 | 0.0257 | 2.03 |
| F a | 0.8373 | 0.0000 | 0.7340 | 0.0099 | 0.0121 | 0.0139 | 0.0120 | 0.94 |
| F a | 0.7137 | 0.0000 | 0.9144 | 0.0086 | 0.0110 | 0.0270 | 0.0155 | 1.23 |
| F b | 0.6070 | 0.5000 | 0.6267 | 0.0093 | 0.0120 | 0.0403 | 0.0205 | 1.62 |
| K a | 0.2446 | 0.0000 | 0.1396 | 0.0144 | 0.0173 | 0.0195 | 0.0171 | 1.35 |
| K a | 0.2145 | 0.0000 | 0.8047 | 0.0104 | 0.0170 | 0.0200 | 0.0158 | 1.25 |
| Ca a | 0.2429 | 0.0000 | 0.2876 | 0.0076 | 0.0079 | 0.0187 | 0.0114 | 0.90 |
| Ca b | 0.9900 | 0.5000 | 0.2250 | 0.0071 | 0.0091 | 0.0147 | 0.0103 | 0.81 |
| Ca b | 0.5162 | 0.5000 | 0.2184 | 0.0066 | 0.0086 | 0.0116 | 0.0089 | 0.71 |
| Ca a | 0.7480 | 0.0000 | 0.1432 | 0.0065 | 0.0080 | 0.0091 | 0.0079 | 0.62 |
| Ca b | 0.7174 | 0.5000 | 0.4783 | 0.0076 | 0.0113 | 0.0125 | 0.0105 | 0.83 |
| Ca a | 0.7413 | 0.0000 | 0.3107 | 0.0072 | 0.0078 | 0.0101 | 0.0084 | 0.66 |
| Ca a | 0.2204 | 0.0000 | 0.6548 | 0.0087 | 0.0089 | 0.0156 | 0.0111 | 0.88 |
| Ca b | 0.9592 | 0.5000 | 0.7301 | 0.0066 | 0.0082 | 0.0247 | 0.0132 | 1.04 |
| Ca b | 0.4726 | 0.5000 | 0.7241 | 0.0069 | 0.0099 | 0.0146 | 0.0105 | 0.83 |
| Ca a | 0.7257 | 0.0000 | 0.6443 | 0.0067 | 0.0082 | 0.0097 | 0.0082 | 0.65 |
| Ca b | 0.7308 | 0.5000 | 0.9773 | 0.0071 | 0.0103 | 0.0130 | 0.0101 | 0.80 |
| Ca a | 0.7118 | 0.0000 | 0.8098 | 0.0067 | 0.0082 | 0.0090 | 0.0080 | 0.63 |
| Rb a | 0.9875 | 0.0000 | 0.0571 | 0.0111 | 0.0146 | 0.0165 | 0.0141 | 1.11 |
| Rb a | 0.9892 | 0.0000 | 0.4000 | 0.0144 | 0.0231 | 0.0232 | 0.0202 | 1.60 |
| Rb a | 0.4782 | 0.0000 | 0.3837 | 0.0118 | 0.0128 | 0.0243 | 0.0163 | 1.29 |
| Rb a | 0.4738 | 0.0000 | 0.5556 | 0.0110 | 0.0156 | 0.0166 | 0.0144 | 1.14 |
| Rb a | 0.9721 | 0.0000 | 0.8892 | 0.0122 | 0.0127 | 0.0220 | 0.0156 | 1.23 |
| Rb a | 0.4682 | 0.0000 | 0.8920 | 0.0127 | 0.0168 | 0.0177 | 0.0158 | 1.24 |
| Au b | 0.2197 | 0.5000 | 0.4976 | 0.0133 | 0.0257 | 0.0408 | 0.0266 | 2.10 |
| Au b | 0.4617 | 0.5000 | 0.0527 | 0.0119 | 0.0131 | 0.0303 | 0.0184 | 1.46 |
| Au b | 0.9996 | 0.5000 | 0.5525 | 0.0102 | 0.0151 | 0.0284 | 0.0179 | 1.41 |
| Au b | 0.2357 | 0.5000 | 0.9781 | 0.0154 | 0.0186 | 0.0233 | 0.0191 | 1.51 |

| T (K) | Mean U of F | Mean U of K | Mean U of Ca | Mean U of Rb | Mean U of Au |
| --- | --- | --- | --- | --- | --- |
| 0 | 0.0045 | 0.0035 | 0.0024 | 0.0024 | 0.0018 |
| 100 | 0.0072 | 0.0063 | 0.0040 | 0.0058 | 0.0070 |
| 200 | 0.0119 | 0.0112 | 0.0068 | 0.0108 | 0.0137 |
| 300 | 0.0171 | 0.0164 | 0.0099 | 0.0161 | 0.0205 |
| 400 | 0.0224 | 0.0217 | 0.0130 | 0.0213 | 0.0273 |
| 600 | 0.0331 | 0.0324 | 0.0192 | 0.0319 | 0.0409 |
| 900 | 0.0494 | 0.0484 | 0.0287 | 0.0477 | 0.0614 |

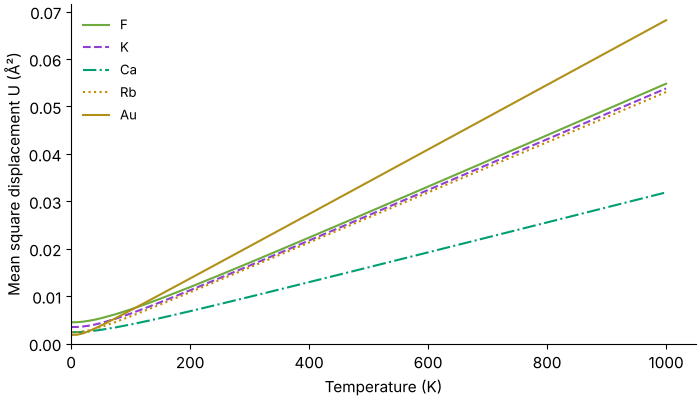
The harmonic mean square displacement along one direction in S20, averaged over directions and over each element's atoms. What remains at 0 K is zero-point motion.

#### The strongest X-ray line, worked through

For 0 0 2, d = 11.4113 Å, so 2θ = 7.74° and sin θ/λ = 0.0438 per Å. Each element's sum is over its atoms in the calculated cell of 60, and holds their phases and thermal factors.

| Element | f (electrons) | Sum, real part | Imaginary part |
| --- | --- | --- | --- |
| F | 8.86 | −6.234 | 2.118 |
| K | 18.37 | −0.953 | 0.348 |
| Ca | 19.28 | −5.033 | 1.757 |
| Rb | 36.19 | 2.322 | −2.600 |
| Au | 78.17 | 3.531 | 0.925 |

Adding f times each sum gives |F| = 193.9 electrons. The line's strength is |F|² times the number of equivalent reflections, 2, times the Lorentz and polarisation factor (1 + cos²2θ)/(sin²θ·cos θ) = 435.9. Neutrons have the same form without the factor 1 + cos²2θ.

#### Lines

From 2θ = 3.1° to 70°, 320 distinct reflections reach 1% of the strongest for X-rays or for neutrons. These are the 150 strongest. Reflections that overlap are listed apart.

| h k l | d (Å) | 2θ (°) | Equivalents | X-ray F (electrons) | X-ray strength (strongest = 100) | Neutron F (fm) | Neutron strength (strongest = 100) |
| --- | --- | --- | --- | --- | --- | --- | --- |
| 1 0 0 | 12.1596 | 7.26 | 2 | 103.0 | 32.1 | 15.2 | 10.5 |
| 0 0 2 | 11.4113 | 7.74 | 2 | 193.9 | 100.0 | 21.5 | 18.4 |
| 1 0 −1 | 10.8955 | 8.11 | 2 | 99.7 | 24.1 | 7.8 | 2.2 |
| 1 0 1 | 10.5747 | 8.35 | 2 | 80.9 | 14.9 | 0.7 | 0.0 |
| 1 0 −2 | 8.4746 | 10.43 | 2 | 115.2 | 19.4 | 8.3 | 1.5 |
| 1 0 2 | 8.1754 | 10.81 | 2 | 116.5 | 18.4 | 7.0 | 1.0 |
| 1 0 −3 | 6.5563 | 13.49 | 2 | 109.0 | 10.3 | 8.1 | 0.9 |
| 2 0 0 | 6.0798 | 14.56 | 2 | 71.7 | 3.8 | 2.5 | 0.1 |
| 0 0 4 | 5.7056 | 15.52 | 2 | 131.2 | 11.2 | 12.2 | 1.5 |
| 1 0 −4 | 5.2383 | 16.91 | 2 | 116.8 | 7.5 | 5.7 | 0.3 |
| 1 0 4 | 5.0952 | 17.39 | 2 | 107.7 | 6.0 | 2.1 | 0.0 |
| 2 0 −4 | 4.2373 | 20.95 | 2 | 164.9 | 9.6 | 6.7 | 0.2 |
| 2 0 4 | 4.0877 | 21.72 | 2 | 196.2 | 12.5 | 6.6 | 0.2 |
| 0 0 6 | 3.8038 | 23.37 | 2 | 136.6 | 5.2 | 7.8 | 0.3 |
| 2 0 −5 | 3.7151 | 23.93 | 2 | 40.3 | 0.4 | 32.5 | 4.5 |
| 1 1 0 | 3.4093 | 26.12 | 4 | 148.8 | 9.8 | 33.3 | 8.0 |
| 0 1 2 | 3.3913 | 26.26 | 4 | 271.9 | 32.4 | 50.1 | 18.1 |
| 1 1 −1 | 3.3769 | 26.37 | 4 | 220.1 | 21.0 | 39.9 | 11.4 |
| 1 1 1 | 3.3669 | 26.45 | 4 | 202.8 | 17.7 | 38.5 | 10.5 |
| 3 0 −4 | 3.3620 | 26.49 | 2 | 157.6 | 5.3 | 30.5 | 3.3 |
| 2 0 −6 | 3.2782 | 27.18 | 2 | 538.6 | 59.1 | 65.2 | 14.3 |
| 1 1 −2 | 3.2757 | 27.20 | 4 | 138.3 | 7.8 | 19.4 | 2.5 |
| 1 1 2 | 3.2576 | 27.36 | 4 | 125.5 | 6.3 | 13.7 | 1.3 |
| 3 0 4 | 3.2495 | 27.42 | 2 | 175.2 | 6.1 | 36.7 | 4.5 |
| 2 0 6 | 3.1737 | 28.09 | 2 | 542.8 | 56.0 | 59.7 | 11.3 |
| 1 1 −3 | 3.1230 | 28.56 | 4 | 206.6 | 15.7 | 28.0 | 4.8 |
| 1 0 7 | 3.1211 | 28.58 | 2 | 151.2 | 4.2 | 14.4 | 0.6 |
| 1 1 3 | 3.0995 | 28.78 | 4 | 181.2 | 11.8 | 24.9 | 3.7 |
| 4 0 0 | 3.0399 | 29.36 | 2 | 548.2 | 52.0 | 68.0 | 13.5 |
| 0 1 4 | 3.0153 | 29.60 | 4 | 299.6 | 30.5 | 23.1 | 3.1 |
| 2 1 −2 | 2.9753 | 30.01 | 4 | 271.3 | 24.3 | 35.5 | 7.0 |
| 4 0 −2 | 2.9641 | 30.13 | 2 | 287.2 | 13.5 | 61.9 | 10.6 |
| 2 1 2 | 2.9483 | 30.29 | 4 | 282.7 | 25.8 | 37.5 | 7.7 |
| 1 1 4 | 2.9137 | 30.66 | 4 | 119.5 | 4.5 | 19.7 | 2.1 |
| 4 0 2 | 2.9115 | 30.68 | 2 | 277.3 | 12.1 | 81.2 | 17.7 |
| 1 1 −5 | 2.7448 | 32.60 | 4 | 165.7 | 7.6 | 21.0 | 2.1 |
| 3 0 6 | 2.7251 | 32.84 | 2 | 169.4 | 3.9 | 20.4 | 1.0 |
| 2 1 −4 | 2.7220 | 32.88 | 4 | 139.9 | 5.3 | 22.4 | 2.4 |
| 1 1 5 | 2.7184 | 32.92 | 4 | 191.4 | 9.9 | 26.6 | 3.3 |
| 2 1 4 | 2.6811 | 33.39 | 4 | 161.8 | 6.9 | 24.5 | 2.7 |
| 3 1 0 | 2.6713 | 33.52 | 4 | 189.1 | 9.3 | 98.2 | 43.8 |
| 3 1 −1 | 2.6605 | 33.66 | 4 | 168.2 | 7.3 | 34.5 | 5.4 |
| 3 1 1 | 2.6459 | 33.85 | 4 | 159.9 | 6.5 | 24.2 | 2.6 |
| 2 0 −8 | 2.6192 | 34.21 | 2 | 205.0 | 5.2 | 17.3 | 0.7 |
| 0 1 6 | 2.5960 | 34.52 | 4 | 144.6 | 5.1 | 82.1 | 28.9 |
| 2 1 −5 | 2.5673 | 34.92 | 4 | 30.5 | 0.2 | 46.1 | 8.9 |
| 1 1 −6 | 2.5516 | 35.14 | 4 | 57.3 | 0.8 | 76.4 | 24.3 |
| 2 0 8 | 2.5476 | 35.20 | 2 | 167.4 | 3.3 | 28.1 | 1.6 |
| 3 1 −3 | 2.5393 | 35.32 | 4 | 156.8 | 5.7 | 22.4 | 2.1 |
| 1 1 6 | 2.5261 | 35.51 | 4 | 54.6 | 0.7 | 79.2 | 25.6 |
| 2 1 5 | 2.5245 | 35.53 | 4 | 51.7 | 0.6 | 41.4 | 7.0 |
| 3 1 3 | 2.5019 | 35.86 | 4 | 191.4 | 8.2 | 40.6 | 6.6 |
| 1 0 9 | 2.4648 | 36.42 | 2 | 128.0 | 1.8 | 42.5 | 3.5 |
| 3 1 −4 | 2.4416 | 36.78 | 4 | 123.7 | 3.2 | 30.5 | 3.5 |
| 5 0 0 | 2.4319 | 36.93 | 2 | 221.5 | 5.2 | 52.3 | 5.2 |
| 4 0 −6 | 2.4175 | 37.16 | 2 | 162.6 | 2.7 | 52.8 | 5.2 |
| 5 0 −2 | 2.3962 | 37.50 | 2 | 92.2 | 0.9 | 79.3 | 11.6 |
| 3 0 −8 | 2.3735 | 37.88 | 2 | 187.0 | 3.5 | 66.7 | 8.1 |
| 1 1 −7 | 2.3683 | 37.96 | 4 | 126.3 | 3.2 | 38.1 | 5.2 |
| 2 1 6 | 2.3666 | 37.99 | 4 | 37.4 | 0.3 | 52.6 | 10.0 |
| 5 0 2 | 2.3612 | 38.08 | 2 | 100.6 | 1.0 | 73.1 | 9.6 |
| 1 1 7 | 2.3445 | 38.36 | 4 | 197.7 | 7.6 | 55.9 | 11.1 |
| 4 0 6 | 2.3341 | 38.54 | 2 | 179.2 | 3.1 | 83.8 | 12.3 |
| 3 1 −5 | 2.3297 | 38.62 | 4 | 223.5 | 9.5 | 56.3 | 11.1 |
| 2 0 9 | 2.3111 | 38.94 | 2 | 63.6 | 0.4 | 44.9 | 3.5 |
| 4 1 0 | 2.3095 | 38.97 | 4 | 15.0 | 0.0 | 60.5 | 12.6 |
| 4 1 −1 | 2.3041 | 39.06 | 4 | 79.5 | 1.2 | 42.5 | 6.2 |
| 3 0 8 | 2.2943 | 39.23 | 2 | 215.7 | 4.3 | 83.9 | 12.0 |
| 4 1 1 | 2.2915 | 39.29 | 4 | 104.4 | 2.0 | 55.2 | 10.3 |
| 0 0 10 | 2.2823 | 39.45 | 2 | 52.8 | 0.3 | 48.5 | 4.0 |
| 3 1 5 | 2.2820 | 39.46 | 4 | 201.5 | 7.4 | 47.6 | 7.6 |
| 4 1 −2 | 2.2757 | 39.57 | 4 | 175.5 | 5.6 | 52.4 | 9.2 |
| 4 0 −7 | 2.2644 | 39.77 | 2 | 155.3 | 2.2 | 47.4 | 3.7 |
| 1 0 −10 | 2.2579 | 39.90 | 2 | 118.1 | 1.2 | 44.9 | 3.3 |
| 4 1 2 | 2.2517 | 40.01 | 4 | 196.9 | 6.8 | 19.0 | 1.2 |
| 1 0 10 | 2.2286 | 40.44 | 2 | 155.5 | 2.1 | 56.8 | 5.2 |
| 4 1 −3 | 2.2269 | 40.47 | 4 | 120.0 | 2.5 | 43.1 | 6.0 |
| 0 1 8 | 2.2242 | 40.53 | 4 | 269.6 | 12.4 | 106.6 | 36.5 |
| 2 1 7 | 2.2139 | 40.72 | 4 | 45.2 | 0.3 | 34.8 | 3.9 |
| 4 1 3 | 2.1933 | 41.12 | 4 | 121.5 | 2.4 | 39.1 | 4.8 |
| 2 0 −10 | 2.1624 | 41.74 | 2 | 143.4 | 1.6 | 62.1 | 5.9 |
| 4 1 −4 | 2.1614 | 41.76 | 4 | 374.1 | 22.4 | 140.8 | 60.3 |
| 4 1 4 | 2.1207 | 42.60 | 4 | 359.8 | 19.8 | 126.4 | 46.9 |
| 4 0 −8 | 2.1187 | 42.64 | 2 | 145.7 | 1.6 | 78.1 | 9.0 |
| 2 1 −8 | 2.1080 | 42.87 | 4 | 198.1 | 5.9 | 14.4 | 0.6 |
| 3 1 −7 | 2.0908 | 43.24 | 4 | 186.9 | 5.2 | 22.5 | 1.4 |
| 2 1 8 | 2.0701 | 43.69 | 4 | 239.0 | 8.3 | 40.5 | 4.6 |
| 1 1 −9 | 2.0446 | 44.26 | 4 | 132.6 | 2.5 | 41.3 | 4.7 |
| 1 1 9 | 2.0250 | 44.72 | 4 | 223.4 | 6.9 | 44.0 | 5.2 |
| 5 1 −1 | 2.0041 | 45.21 | 4 | 170.4 | 3.9 | 29.2 | 2.3 |
| 4 1 −6 | 1.9985 | 45.34 | 4 | 87.9 | 1.0 | 60.2 | 9.6 |
| 5 1 −2 | 1.9864 | 45.63 | 4 | 162.1 | 3.4 | 33.1 | 2.9 |
| 5 1 −3 | 1.9546 | 46.42 | 4 | 170.7 | 3.7 | 23.5 | 1.4 |
| 4 1 6 | 1.9506 | 46.52 | 4 | 52.3 | 0.3 | 65.1 | 10.7 |
| 5 1 3 | 1.9262 | 47.14 | 4 | 158.5 | 3.1 | 37.5 | 3.5 |
| 5 1 −4 | 1.9108 | 47.55 | 4 | 100.6 | 1.2 | 74.0 | 13.3 |
| 0 0 12 | 1.9019 | 47.78 | 2 | 531.2 | 16.7 | 205.1 | 50.6 |
| 1 1 10 | 1.8878 | 48.16 | 4 | 55.3 | 0.4 | 56.8 | 7.7 |
| 5 1 4 | 1.8756 | 48.50 | 4 | 79.9 | 0.7 | 51.2 | 6.2 |
| 3 1 −9 | 1.8613 | 48.89 | 4 | 233.1 | 6.1 | 49.7 | 5.7 |
| 4 1 7 | 1.8607 | 48.91 | 4 | 62.9 | 0.4 | 45.9 | 4.9 |
| 4 0 −10 | 1.8575 | 49.00 | 2 | 149.4 | 1.2 | 75.3 | 6.5 |
| 2 1 −10 | 1.8470 | 49.30 | 4 | 291.2 | 9.3 | 78.2 | 14.0 |
| 4 1 −8 | 1.8195 | 50.09 | 4 | 211.8 | 4.8 | 93.8 | 19.6 |
| 6 0 −6 | 1.8159 | 50.20 | 2 | 428.0 | 9.7 | 118.6 | 15.6 |
| 2 1 10 | 1.8152 | 50.22 | 4 | 295.3 | 9.2 | 70.0 | 10.9 |
| 0 2 0 | 1.7759 | 51.41 | 2 | 673.3 | 22.7 | 306.4 | 100.0 |
| 4 1 8 | 1.7715 | 51.55 | 4 | 253.9 | 6.4 | 116.8 | 28.9 |
| 1 1 11 | 1.7645 | 51.77 | 4 | 219.0 | 4.7 | 45.2 | 4.3 |
| 6 0 6 | 1.7624 | 51.83 | 2 | 475.1 | 11.1 | 138.4 | 20.1 |
| 6 1 1 | 1.7508 | 52.20 | 4 | 95.2 | 0.9 | 43.0 | 3.8 |
| 6 0 −7 | 1.7497 | 52.24 | 2 | 143.9 | 1.0 | 65.1 | 4.4 |
| 6 1 −2 | 1.7479 | 52.30 | 4 | 227.3 | 5.0 | 69.2 | 9.9 |
| 2 1 −11 | 1.7331 | 52.78 | 4 | 115.3 | 1.3 | 43.3 | 3.8 |
| 6 1 2 | 1.7315 | 52.83 | 4 | 243.7 | 5.6 | 67.4 | 9.3 |
| 4 1 −9 | 1.7312 | 52.84 | 4 | 190.7 | 3.4 | 58.5 | 7.0 |
| 4 1 9 | 1.6847 | 54.42 | 4 | 103.1 | 0.9 | 58.3 | 6.6 |
| 6 1 4 | 1.6674 | 55.03 | 4 | 133.7 | 1.5 | 42.0 | 3.4 |
| 4 0 −12 | 1.6391 | 56.06 | 2 | 312.3 | 4.0 | 49.2 | 2.2 |
| 5 1 8 | 1.6188 | 56.83 | 4 | 2.7 | 0.0 | 46.6 | 3.9 |
| 4 0 12 | 1.5868 | 58.08 | 2 | 348.4 | 4.6 | 63.4 | 3.5 |
| 2 2 −6 | 1.5615 | 59.12 | 4 | 378.9 | 10.5 | 61.8 | 6.5 |
| 2 2 6 | 1.5498 | 59.61 | 4 | 383.8 | 10.5 | 56.9 | 5.4 |
| 4 2 0 | 1.5334 | 60.31 | 4 | 384.8 | 10.3 | 61.6 | 6.3 |
| 5 1 −10 | 1.5297 | 60.47 | 4 | 27.0 | 0.1 | 56.5 | 5.3 |
| 4 2 −2 | 1.5234 | 60.75 | 4 | 191.2 | 2.5 | 53.0 | 4.6 |
| 8 0 0 | 1.5199 | 60.90 | 2 | 365.2 | 4.5 | 93.7 | 7.2 |
| 6 1 −8 | 1.5194 | 60.93 | 4 | 181.0 | 2.2 | 75.3 | 9.2 |
| 4 2 2 | 1.5161 | 61.07 | 4 | 182.3 | 2.3 | 72.2 | 8.5 |
| 7 0 −8 | 1.5080 | 61.44 | 2 | 177.3 | 1.1 | 65.3 | 3.4 |
| 5 1 10 | 1.4853 | 62.48 | 4 | 4.5 | 0.0 | 53.2 | 4.4 |
| 0 1 14 | 1.4816 | 62.65 | 4 | 195.4 | 2.4 | 72.9 | 8.3 |
| 6 1 8 | 1.4775 | 62.85 | 4 | 214.4 | 2.9 | 75.5 | 8.9 |
| 5 2 0 | 1.4342 | 64.97 | 4 | 149.0 | 1.3 | 47.0 | 3.3 |
| 4 2 −6 | 1.4312 | 65.12 | 4 | 113.8 | 0.8 | 47.5 | 3.3 |
| 5 2 −2 | 1.4268 | 65.35 | 4 | 66.6 | 0.3 | 73.6 | 8.0 |
| 7 1 −7 | 1.4256 | 65.41 | 4 | 155.2 | 1.4 | 49.9 | 3.7 |
| 3 2 −8 | 1.4219 | 65.60 | 4 | 125.1 | 0.9 | 59.1 | 5.1 |
| 5 2 2 | 1.4193 | 65.74 | 4 | 78.4 | 0.4 | 66.3 | 6.4 |
| 6 1 −10 | 1.4154 | 65.94 | 4 | 215.5 | 2.7 | 75.9 | 8.4 |
| 4 2 6 | 1.4133 | 66.05 | 4 | 125.0 | 0.9 | 77.0 | 8.6 |
| 3 2 8 | 1.4044 | 66.53 | 4 | 143.9 | 1.2 | 73.9 | 7.8 |
| 0 2 10 | 1.4016 | 66.68 | 4 | 45.2 | 0.1 | 48.2 | 3.3 |
| 1 2 10 | 1.3889 | 67.37 | 4 | 104.2 | 0.6 | 50.6 | 3.6 |
| 8 1 2 | 1.3815 | 67.78 | 4 | 108.9 | 0.6 | 51.2 | 3.7 |
| 2 1 −15 | 1.3729 | 68.26 | 4 | 159.4 | 1.4 | 61.1 | 5.2 |
| 2 2 −10 | 1.3724 | 68.29 | 4 | 96.9 | 0.5 | 56.7 | 4.4 |
| 4 2 −8 | 1.3610 | 68.94 | 4 | 98.9 | 0.5 | 70.3 | 6.8 |
| 9 0 0 | 1.3511 | 69.52 | 2 | 104.6 | 0.3 | 76.1 | 3.9 |
| 4 1 −14 | 1.3493 | 69.62 | 4 | 104.3 | 0.6 | 73.4 | 7.3 |

### Limits

As a test, six supercells were drawn from the harmonic phonons' own distribution of displacements, with zero-point motion. This is the rms force that the harmonic constants miss in them, as a share of the whole, at the first of 100, 300 and 600 K where it passes 40%. The test's supercell is smaller than the phonons', and has harmonic constants of its own. A large share need not shift an element's mean frequency much.

| T (K) | All atoms of S20 | F | K | Ca | Rb | Au |
| --- | --- | --- | --- | --- | --- | --- |
| 600 | 45% | 45% | 56% | 46% | 46% | 40% |

Texture, absorption, anomalous scattering and diffuse scattering are left out. With the force constants interpolated between the supercell's own wave vectors, S20 has imaginary modes down to 1.62i THz, which are left out of any sum that meets them. At q = (−1/4, −1/2, −1/4) in the conventional cell's reciprocal axes, interpolation gives 1.62i THz, and a supercell that holds that wave vector gives 1.60i THz. So the structure may distort when cold, and values that hang on the lowest modes are unsure. In S20 45% of the rms force at 600 K isn't harmonic, so its values at that temperature and above are rough. No separate long-range electric term is added to the phonons, so the splitting of longitudinal from transverse optical modes is missing at Γ and rough near it.

## Local structure and the atoms' vibrations of polymorph S20

The phonons here are calculated in the learned interatomic potential that was used for the structure search.

Total scattering and X-ray absorption fine structure see distances between atoms, blurred by vibration. Neighbours tend to move together, so the blur is less than their separate motions would give. For two atoms joined by the unit vector d, the mean square relative displacement is σ² = d·U₁·d + d·U₂·d − 2⟨(d·u₁)(d·u₂)⟩, where U is an atom's own mean square displacement and the last term is summed over all the phonons with their phases.

### Polymorph S20

The phonons are the learned potential's, from a supercell of 2760 atoms and a mesh of 18×6×2 wave vectors. Distances are those of its static structure, with no thermal expansion.

#### Near contacts

Each row is a set of contacts that symmetry makes equal, in the first shell of its two elements. Two elements are listed if their shortest distance is within 1.25 times the larger of their nearest-neighbour distances. A shell ends at the widest gap in their distances that begins within 1.35 times the shortest. σ² is in Å². The last column is the share of the two atoms' separate motion at 300 K that their moving together removes.

| Pair | Length (Å) | In the primitive cell | σ² at 20 K | σ² at 100 K | σ² at 200 K | σ² at 300 K | σ² at 450 K | σ² at 600 K | Correlation |
| --- | --- | --- | --- | --- | --- | --- | --- | --- | --- |
| K–F | 2.516 | 1 | 0.0051 | 0.0055 | 0.0074 | 0.0099 | 0.0140 | 0.0182 | 61% |
| K–F | 2.538 | 1 | 0.0054 | 0.0061 | 0.0085 | 0.0116 | 0.0165 | 0.0216 | 62% |
| K–F | 2.584 | 2 | 0.0059 | 0.0068 | 0.0098 | 0.0134 | 0.0193 | 0.0254 | 54% |
| K–F | 2.596 | 2 | 0.0060 | 0.0071 | 0.0105 | 0.0145 | 0.0210 | 0.0275 | 64% |
| K–F | 2.683 | 1 | 0.0072 | 0.0089 | 0.0137 | 0.0193 | 0.0281 | 0.0371 | 49% |
| K–F | 2.686 | 2 | 0.0071 | 0.0095 | 0.0152 | 0.0215 | 0.0314 | 0.0415 | 48% |
| K–F | 2.760 | 2 | 0.0073 | 0.0100 | 0.0162 | 0.0230 | 0.0337 | 0.0445 | 32% |
| K–F | 2.810 | 2 | 0.0076 | 0.0105 | 0.0170 | 0.0243 | 0.0356 | 0.0471 | 24% |
| K–F | 2.856 | 2 | 0.0089 | 0.0147 | 0.0254 | 0.0368 | 0.0544 | 0.0722 | 19% |
| K–F | 2.943 | 1 | 0.0104 | 0.0169 | 0.0296 | 0.0431 | 0.0638 | 0.0847 | 13% |
| Ca–F | 2.185 | 1 | 0.0036 | 0.0036 | 0.0042 | 0.0052 | 0.0070 | 0.0089 | 83% |
| Ca–F | 2.191 | 1 | 0.0036 | 0.0037 | 0.0043 | 0.0053 | 0.0071 | 0.0091 | 82% |
| Ca–F | 2.226 | 1 | 0.0038 | 0.0039 | 0.0046 | 0.0058 | 0.0078 | 0.0100 | 73% |
| Ca–F | 2.249 | 1 | 0.0042 | 0.0044 | 0.0054 | 0.0069 | 0.0095 | 0.0123 | 77% |
| Ca–F | 2.250 | 1 | 0.0037 | 0.0039 | 0.0047 | 0.0060 | 0.0082 | 0.0106 | 79% |
| Ca–F | 2.250 | 2 | 0.0040 | 0.0042 | 0.0052 | 0.0066 | 0.0091 | 0.0118 | 67% |
| Ca–F | 2.255 | 2 | 0.0039 | 0.0042 | 0.0052 | 0.0066 | 0.0091 | 0.0117 | 70% |
| Ca–F | 2.260 | 1 | 0.0041 | 0.0043 | 0.0054 | 0.0069 | 0.0096 | 0.0123 | 70% |
| Ca–F | 2.261 | 2 | 0.0040 | 0.0042 | 0.0052 | 0.0066 | 0.0091 | 0.0117 | 65% |
| Ca–F | 2.265 | 2 | 0.0041 | 0.0043 | 0.0053 | 0.0068 | 0.0094 | 0.0121 | 69% |
| Ca–F | 2.265 | 2 | 0.0043 | 0.0045 | 0.0057 | 0.0074 | 0.0102 | 0.0133 | 67% |
| Ca–F | 2.266 | 2 | 0.0041 | 0.0043 | 0.0052 | 0.0067 | 0.0093 | 0.0119 | 67% |
| Ca–F | 2.268 | 2 | 0.0040 | 0.0042 | 0.0052 | 0.0066 | 0.0091 | 0.0118 | 64% |
| Ca–F | 2.268 | 1 | 0.0040 | 0.0042 | 0.0052 | 0.0067 | 0.0092 | 0.0119 | 65% |
| Ca–F | 2.272 | 2 | 0.0040 | 0.0042 | 0.0051 | 0.0066 | 0.0090 | 0.0117 | 64% |
| Ca–F | 2.276 | 2 | 0.0041 | 0.0044 | 0.0054 | 0.0069 | 0.0096 | 0.0124 | 63% |
| Ca–F | 2.277 | 2 | 0.0042 | 0.0045 | 0.0056 | 0.0072 | 0.0099 | 0.0129 | 64% |
| Ca–F | 2.278 | 2 | 0.0042 | 0.0045 | 0.0057 | 0.0075 | 0.0104 | 0.0135 | 61% |
| Ca–F | 2.281 | 2 | 0.0043 | 0.0045 | 0.0057 | 0.0074 | 0.0102 | 0.0132 | 68% |
| Ca–F | 2.282 | 2 | 0.0045 | 0.0047 | 0.0060 | 0.0078 | 0.0109 | 0.0141 | 65% |
| Ca–F | 2.283 | 2 | 0.0042 | 0.0044 | 0.0055 | 0.0072 | 0.0099 | 0.0128 | 62% |
| Ca–F | 2.288 | 2 | 0.0043 | 0.0045 | 0.0057 | 0.0074 | 0.0103 | 0.0134 | 61% |
| Ca–F | 2.290 | 2 | 0.0043 | 0.0045 | 0.0056 | 0.0072 | 0.0100 | 0.0129 | 62% |
| Ca–F | 2.292 | 1 | 0.0041 | 0.0044 | 0.0056 | 0.0072 | 0.0100 | 0.0129 | 77% |
| Ca–F | 2.296 | 1 | 0.0043 | 0.0047 | 0.0060 | 0.0078 | 0.0109 | 0.0142 | 60% |
| Ca–F | 2.297 | 2 | 0.0045 | 0.0048 | 0.0061 | 0.0080 | 0.0112 | 0.0145 | 60% |
| Ca–F | 2.300 | 1 | 0.0042 | 0.0046 | 0.0059 | 0.0078 | 0.0109 | 0.0141 | 68% |
| Ca–F | 2.302 | 1 | 0.0042 | 0.0045 | 0.0057 | 0.0074 | 0.0103 | 0.0133 | 62% |
| Ca–F | 2.305 | 2 | 0.0044 | 0.0047 | 0.0060 | 0.0079 | 0.0110 | 0.0143 | 65% |
| Ca–F | 2.306 | 2 | 0.0047 | 0.0051 | 0.0066 | 0.0088 | 0.0123 | 0.0160 | 61% |
| Ca–F | 2.312 | 2 | 0.0045 | 0.0048 | 0.0061 | 0.0080 | 0.0112 | 0.0146 | 60% |
| Ca–F | 2.318 | 1 | 0.0045 | 0.0048 | 0.0063 | 0.0082 | 0.0115 | 0.0150 | 60% |
| Ca–F | 2.319 | 1 | 0.0045 | 0.0050 | 0.0065 | 0.0087 | 0.0122 | 0.0158 | 55% |
| Ca–F | 2.322 | 1 | 0.0046 | 0.0051 | 0.0069 | 0.0092 | 0.0130 | 0.0169 | 68% |
| Ca–F | 2.326 | 1 | 0.0049 | 0.0053 | 0.0072 | 0.0096 | 0.0135 | 0.0176 | 59% |
| Ca–F | 2.327 | 1 | 0.0043 | 0.0046 | 0.0059 | 0.0078 | 0.0108 | 0.0140 | 54% |
| Ca–F | 2.338 | 1 | 0.0044 | 0.0048 | 0.0062 | 0.0082 | 0.0115 | 0.0149 | 52% |
| Ca–F | 2.345 | 1 | 0.0047 | 0.0053 | 0.0071 | 0.0095 | 0.0134 | 0.0175 | 52% |
| Ca–F | 2.348 | 1 | 0.0050 | 0.0056 | 0.0076 | 0.0102 | 0.0144 | 0.0188 | 61% |
| Ca–F | 2.352 | 1 | 0.0048 | 0.0053 | 0.0071 | 0.0094 | 0.0133 | 0.0174 | 64% |
| Ca–F | 2.366 | 1 | 0.0048 | 0.0053 | 0.0071 | 0.0095 | 0.0134 | 0.0174 | 51% |
| Ca–F | 2.366 | 1 | 0.0047 | 0.0051 | 0.0068 | 0.0090 | 0.0127 | 0.0165 | 48% |
| Ca–F | 2.372 | 2 | 0.0053 | 0.0059 | 0.0081 | 0.0110 | 0.0156 | 0.0204 | 51% |
| Ca–F | 2.375 | 2 | 0.0052 | 0.0058 | 0.0079 | 0.0107 | 0.0152 | 0.0198 | 52% |
| Ca–F | 2.377 | 1 | 0.0047 | 0.0052 | 0.0069 | 0.0092 | 0.0130 | 0.0169 | 47% |
| Ca–F | 2.403 | 1 | 0.0058 | 0.0067 | 0.0096 | 0.0132 | 0.0190 | 0.0250 | 46% |
| Ca–F | 2.407 | 2 | 0.0054 | 0.0069 | 0.0104 | 0.0144 | 0.0208 | 0.0274 | 49% |
| Ca–F | 2.426 | 1 | 0.0059 | 0.0071 | 0.0105 | 0.0146 | 0.0210 | 0.0276 | 39% |
| Ca–F | 2.442 | 2 | 0.0064 | 0.0076 | 0.0114 | 0.0159 | 0.0230 | 0.0303 | 37% |
| Ca–F | 2.446 | 2 | 0.0062 | 0.0075 | 0.0111 | 0.0155 | 0.0224 | 0.0295 | 42% |
| Ca–F | 2.466 | 2 | 0.0064 | 0.0081 | 0.0123 | 0.0173 | 0.0250 | 0.0330 | 39% |
| Ca–F | 2.507 | 1 | 0.0074 | 0.0093 | 0.0147 | 0.0208 | 0.0303 | 0.0400 | 26% |
| Ca–F | 2.518 | 1 | 0.0075 | 0.0096 | 0.0152 | 0.0216 | 0.0315 | 0.0416 | 27% |
| Ca–F | 2.532 | 1 | 0.0072 | 0.0092 | 0.0143 | 0.0203 | 0.0296 | 0.0390 | 26% |
| Ca–F | 2.587 | 1 | 0.0088 | 0.0128 | 0.0215 | 0.0310 | 0.0456 | 0.0604 | 9% |
| Ca–F | 2.625 | 2 | 0.0101 | 0.0209 | 0.0378 | 0.0556 | 0.0825 | 0.1096 | 0% |
| Rb–F | 2.596 | 1 | 0.0043 | 0.0049 | 0.0068 | 0.0093 | 0.0132 | 0.0173 | 64% |
| Rb–F | 2.603 | 1 | 0.0042 | 0.0048 | 0.0066 | 0.0089 | 0.0127 | 0.0166 | 60% |
| Rb–F | 2.629 | 1 | 0.0044 | 0.0050 | 0.0071 | 0.0096 | 0.0138 | 0.0180 | 60% |
| Rb–F | 2.677 | 1 | 0.0048 | 0.0059 | 0.0088 | 0.0123 | 0.0177 | 0.0233 | 56% |
| Rb–F | 2.701 | 2 | 0.0052 | 0.0062 | 0.0093 | 0.0129 | 0.0187 | 0.0246 | 53% |
| Rb–F | 2.712 | 2 | 0.0054 | 0.0065 | 0.0098 | 0.0137 | 0.0199 | 0.0262 | 52% |
| Rb–F | 2.720 | 2 | 0.0053 | 0.0064 | 0.0096 | 0.0133 | 0.0193 | 0.0254 | 52% |
| Rb–F | 2.724 | 2 | 0.0061 | 0.0081 | 0.0130 | 0.0186 | 0.0271 | 0.0358 | 71% |
| Rb–F | 2.742 | 2 | 0.0054 | 0.0069 | 0.0106 | 0.0149 | 0.0217 | 0.0286 | 60% |
| Rb–F | 2.743 | 2 | 0.0054 | 0.0067 | 0.0101 | 0.0141 | 0.0204 | 0.0269 | 48% |
| Rb–F | 2.756 | 2 | 0.0057 | 0.0073 | 0.0115 | 0.0162 | 0.0236 | 0.0312 | 65% |
| Rb–F | 2.762 | 2 | 0.0056 | 0.0069 | 0.0106 | 0.0149 | 0.0216 | 0.0285 | 48% |
| Rb–F | 2.778 | 2 | 0.0052 | 0.0067 | 0.0104 | 0.0146 | 0.0212 | 0.0280 | 46% |
| Rb–F | 2.821 | 2 | 0.0057 | 0.0084 | 0.0138 | 0.0197 | 0.0289 | 0.0382 | 36% |
| Rb–F | 2.822 | 2 | 0.0067 | 0.0093 | 0.0153 | 0.0219 | 0.0322 | 0.0426 | 52% |
| Rb–F | 2.843 | 2 | 0.0060 | 0.0087 | 0.0143 | 0.0204 | 0.0300 | 0.0396 | 33% |
| Rb–F | 2.856 | 2 | 0.0067 | 0.0094 | 0.0155 | 0.0223 | 0.0327 | 0.0432 | 44% |
| Rb–F | 2.869 | 2 | 0.0060 | 0.0094 | 0.0158 | 0.0226 | 0.0333 | 0.0440 | 35% |
| Rb–F | 2.883 | 2 | 0.0063 | 0.0095 | 0.0157 | 0.0226 | 0.0332 | 0.0439 | 28% |
| Rb–F | 2.917 | 2 | 0.0065 | 0.0097 | 0.0162 | 0.0233 | 0.0342 | 0.0452 | 30% |
| Rb–F | 2.925 | 2 | 0.0078 | 0.0129 | 0.0224 | 0.0325 | 0.0481 | 0.0638 | 39% |
| Rb–F | 2.926 | 2 | 0.0063 | 0.0093 | 0.0155 | 0.0222 | 0.0326 | 0.0431 | 24% |
| Rb–F | 2.958 | 1 | 0.0077 | 0.0110 | 0.0185 | 0.0267 | 0.0393 | 0.0520 | 33% |
| Rb–F | 2.978 | 1 | 0.0080 | 0.0119 | 0.0203 | 0.0295 | 0.0435 | 0.0576 | 30% |
| Rb–F | 2.981 | 1 | 0.0082 | 0.0124 | 0.0212 | 0.0308 | 0.0454 | 0.0602 | 31% |
| Rb–F | 2.989 | 1 | 0.0082 | 0.0129 | 0.0223 | 0.0324 | 0.0479 | 0.0635 | 28% |
| Rb–F | 3.199 | 1 | 0.0094 | 0.0167 | 0.0299 | 0.0438 | 0.0650 | 0.0864 | 11% |
| Rb–F | 3.296 | 1 | 0.0096 | 0.0180 | 0.0324 | 0.0476 | 0.0707 | 0.0939 | 7% |
| Rb–F | 3.407 | 1 | 0.0102 | 0.0195 | 0.0355 | 0.0522 | 0.0776 | 0.1031 | −6% |
| Au–F | 1.964 | 1 | 0.0019 | 0.0019 | 0.0020 | 0.0022 | 0.0028 | 0.0034 | 95% |
| Au–F | 1.977 | 1 | 0.0019 | 0.0019 | 0.0020 | 0.0023 | 0.0029 | 0.0035 | 93% |
| Au–F | 1.985 | 1 | 0.0019 | 0.0019 | 0.0021 | 0.0023 | 0.0029 | 0.0036 | 93% |
| Au–F | 1.991 | 1 | 0.0019 | 0.0020 | 0.0021 | 0.0025 | 0.0031 | 0.0039 | 90% |
| Au–F | 1.996 | 1 | 0.0020 | 0.0020 | 0.0021 | 0.0025 | 0.0031 | 0.0039 | 90% |
| Au–F | 1.997 | 1 | 0.0020 | 0.0020 | 0.0021 | 0.0025 | 0.0031 | 0.0039 | 90% |
| Au–F | 2.000 | 1 | 0.0020 | 0.0020 | 0.0022 | 0.0025 | 0.0032 | 0.0040 | 90% |
| Au–F | 2.002 | 1 | 0.0020 | 0.0020 | 0.0022 | 0.0025 | 0.0032 | 0.0040 | 94% |

Where a shell is narrow, a measurement sees its thermal σ² and the static variance of its lengths added together. By kind, and split at any gap of over 0.2 Å, these are:

| Pair | Contacts in the primitive cell | Mean length (Å) | Static variance (Å²) | Thermal σ² at 20 K (Å²) | At 300 K | Range of lengths (Å) | Range of σ² at 300 K |
| --- | --- | --- | --- | --- | --- | --- | --- |
| K–F | 16 | 2.704 | 0.0155 | 0.0071 | 0.0219 | 2.516 to 2.943 | 0.0099 to 0.0431 |
| Ca–F | 83 | 2.329 | 0.0081 | 0.0048 | 0.0105 | 2.185 to 2.625 | 0.0052 to 0.0556 |
| Rb–F from 2.60 Å | 44 | 2.805 | 0.0103 | 0.0060 | 0.0191 | 2.596 to 2.989 | 0.0089 to 0.0325 |
| Rb–F from 3.20 Å | 3 | 3.301 | 0.0072 | 0.0097 | 0.0479 | 3.199 to 3.407 | 0.0438 to 0.0522 |
| Au–F | 8 | 1.989 | 0.0001 | 0.0019 | 0.0024 | 1.964 to 2.002 | 0.0022 to 0.0025 |

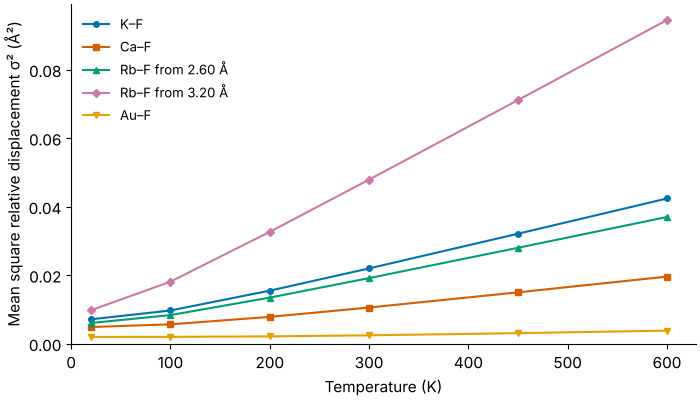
The mean σ² of each kind of near contact in S20. A stiff bond has a small value that rises slowly.

#### Pair distribution

Every pair within 13.5 Å adds a Gaussian of variance σ² at its distance. With ρᵢⱼ(r) the pairs of two elements per Å and per atom, each counted from both of its atoms, ρ the atoms per Å³ and w an element's weight, G(r) = Σ wᵢ·wⱼ·ρᵢⱼ(r)/(⟨w⟩²·r) − 4πr·ρ. Here ρ = 1/16.267. For X-rays w is taken as the atomic number, and for neutrons it is the natural element's scattering length in pymatgen's table. At 300 K, in 1/Å²:

| r (Å) | X-rays | neutrons |
| --- | --- | --- |
| 1.20 | −0.93 | −0.93 |
| 1.30 | −1.00 | −1.00 |
| 1.40 | −1.08 | −1.08 |
| 1.50 | −1.16 | −1.16 |
| 1.60 | −1.24 | −1.24 |
| 1.70 | −1.31 | −1.31 |
| 1.80 | −1.39 | −1.39 |
| 1.90 | −1.00 | −1.15 |
| 2.00 | 0.49 | −0.15 |
| 2.10 | −1.15 | −1.02 |
| 2.20 | −0.24 | 0.71 |
| 2.30 | 0.41 | 1.84 |
| 2.40 | −0.50 | 0.38 |
| 2.50 | −1.01 | −0.39 |
| 2.60 | −0.72 | 0.28 |
| 2.70 | −0.27 | 1.34 |
| 2.80 | −0.11 | 1.74 |
| 2.90 | −0.20 | 1.21 |
| 3.00 | −0.38 | 0.33 |
| 3.10 | −0.70 | −0.34 |
| 3.20 | −0.89 | −0.76 |
| 3.30 | −0.66 | −0.92 |
| 3.40 | 0.07 | −0.56 |
| 3.50 | 1.18 | 0.16 |
| 3.60 | 1.61 | 0.24 |
| 3.70 | 1.85 | −0.06 |
| 3.80 | 2.59 | 0.05 |
| 3.90 | 2.92 | 0.26 |
| 4.00 | 2.64 | 0.31 |
| 4.10 | 2.00 | 0.21 |
| 4.20 | 1.23 | 0.22 |
| 4.30 | 0.39 | 0.14 |
| 4.40 | −0.26 | 0.11 |
| 4.50 | −0.54 | 0.20 |
| 4.60 | −0.60 | 0.05 |
| 4.70 | −0.62 | −0.33 |
| 4.80 | −0.65 | −0.60 |
| 4.90 | −0.56 | −0.59 |
| 5.00 | −0.38 | −0.39 |
| 5.10 | −0.32 | −0.20 |
| 5.20 | −0.51 | −0.15 |
| 5.30 | −0.91 | −0.19 |
| 5.40 | −1.24 | −0.04 |
| 5.50 | −1.36 | 0.35 |
| 5.60 | −1.45 | 0.65 |
| 5.70 | −1.41 | 0.88 |
| 5.80 | −1.26 | 0.91 |
| 5.90 | −1.07 | 0.59 |
| 6.00 | −0.84 | 0.07 |
| 6.10 | −0.52 | −0.35 |
| 6.20 | 0.05 | −0.49 |
| 6.30 | 0.86 | −0.35 |
| 6.40 | 1.43 | −0.27 |
| 6.50 | 1.29 | −0.47 |
| 6.60 | 0.51 | −0.78 |
| 6.70 | −0.28 | −0.91 |
| 6.80 | −0.49 | −0.78 |
| 6.90 | −0.08 | −0.48 |
| 7.00 | 0.68 | −0.08 |
| 7.10 | 1.27 | 0.17 |
| 7.20 | 1.42 | 0.19 |
| 7.30 | 1.44 | 0.36 |
| 7.40 | 1.40 | 0.78 |
| 7.50 | 1.13 | 1.12 |
| 7.60 | 0.73 | 1.15 |
| 7.70 | 0.45 | 0.95 |
| 7.80 | 0.37 | 0.71 |
| 7.90 | 0.27 | 0.49 |
| 8.00 | −0.03 | 0.22 |

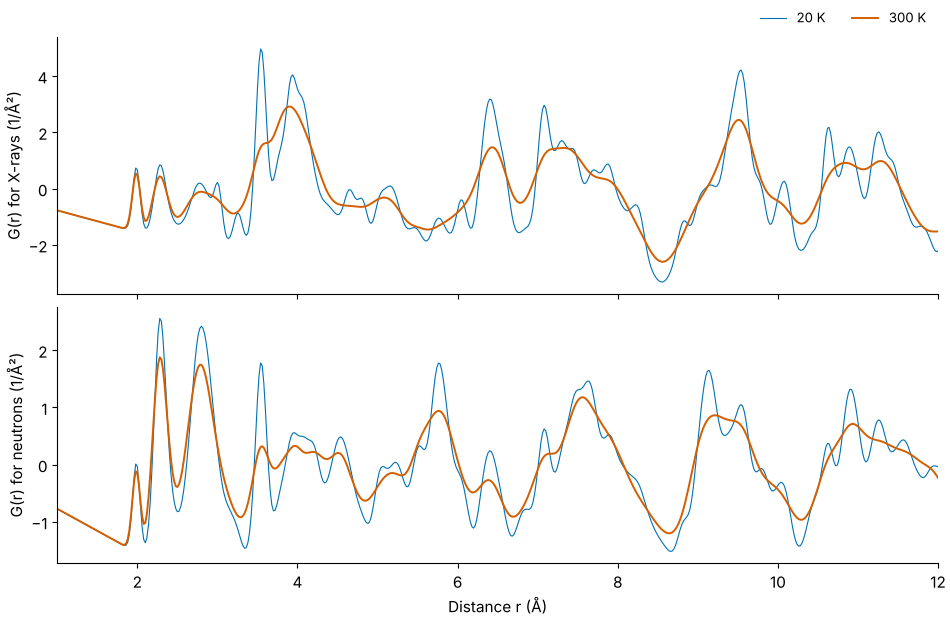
The reduced pair distribution function of S20 at 20 and 300 K, weighted for X-rays and for neutrons. The peaks' widths come from harmonic vibration alone, with no instrument's blur.

#### Kinetic energies and isotopes

An atom's kinetic energy K is half of its share of every mode's energy, and its mean force constant is its mass times its mean square angular frequency. K exceeds the classical 3kT/2 by an amount that, when hot, goes as the force constant over the mass, so among one element's sites the stiffest draws the heavy isotopes most. Modes too soft to count elsewhere are given their classical energy here. For a nominal isotope one unit heavier than the element's mean mass m, whether or not it has one, ln β = (K/kT − 3/2)/(m + 1), to first order in the mass. For the first site below at 300 K that is (43.368/25.852 − 1.5)/(19.00 + 1) = 8.88×10⁻³. Between two phases at equilibrium the difference of their 1000 ln β is the vibrational part of the fractionation, per thousand. In the heaviest elements the nucleus's size matters more.

| Element | Atoms | Nearest neighbour (Å) | K at 20 K (meV) | K at 300 K | K at 600 K | Force constant (N/m) | 1000 ln β at 300 K | At 600 K |
| --- | --- | --- | --- | --- | --- | --- | --- | --- |
| F | 1 | 2.191 | 22.239 | 43.368 | 79.909 | 71 | 8.88 | 2.28 |
| F | 1 | 1.997 | 27.925 | 46.671 | 81.714 | 128 | 15.27 | 4.02 |
| F | 1 | 2.375 | 22.156 | 43.208 | 79.821 | 69 | 8.57 | 2.19 |
| F | 1 | 2.283 | 23.289 | 43.834 | 80.153 | 79 | 9.78 | 2.51 |
| F | 1 | 2.282 | 24.590 | 44.287 | 80.386 | 86 | 10.66 | 2.74 |
| F | 1 | 2.250 | 22.161 | 43.627 | 80.050 | 76 | 9.38 | 2.41 |
| F | 1 | 2.290 | 23.088 | 43.827 | 80.151 | 79 | 9.77 | 2.51 |
| F | 1 | 2.000 | 27.653 | 46.401 | 81.560 | 123 | 14.74 | 3.87 |
| F | 1 | 2.226 | 22.955 | 43.771 | 80.123 | 78 | 9.66 | 2.48 |
| F | 1 | 2.265 | 22.301 | 43.558 | 80.010 | 75 | 9.24 | 2.37 |
| F | 1 | 2.268 | 28.471 | 46.066 | 81.329 | 115 | 14.10 | 3.65 |
| F | 1 | 2.281 | 23.599 | 43.978 | 80.228 | 81 | 10.06 | 2.58 |
| F | 1 | 2.272 | 23.989 | 44.347 | 80.430 | 88 | 10.77 | 2.78 |
| F | 1 | 1.985 | 25.906 | 45.892 | 81.308 | 115 | 13.76 | 3.63 |
| F | 1 | 1.964 | 25.631 | 46.091 | 81.433 | 119 | 14.15 | 3.75 |
| F | 1 | 2.318 | 24.081 | 44.196 | 80.344 | 85 | 10.48 | 2.70 |
| F | 1 | 2.312 | 22.602 | 43.605 | 80.034 | 75 | 9.34 | 2.40 |
| F | 1 | 2.261 | 25.264 | 44.636 | 80.574 | 92 | 11.33 | 2.92 |
| F | 1 | 1.996 | 27.672 | 46.507 | 81.624 | 125 | 14.95 | 3.93 |
| F | 1 | 2.185 | 22.462 | 43.464 | 79.960 | 73 | 9.06 | 2.32 |
| F | 1 | 2.288 | 22.720 | 43.653 | 80.059 | 76 | 9.43 | 2.42 |
| F | 1 | 2.277 | 23.945 | 44.057 | 80.267 | 82 | 10.21 | 2.62 |
| F | 1 | 1.991 | 27.740 | 46.669 | 81.721 | 128 | 15.26 | 4.03 |
| F | 1 | 2.278 | 22.508 | 43.746 | 80.110 | 78 | 9.61 | 2.47 |
| F | 1 | 2.266 | 23.226 | 43.932 | 80.208 | 81 | 9.97 | 2.56 |
| F | 1 | 2.260 | 25.158 | 44.530 | 80.515 | 90 | 11.12 | 2.86 |
| F | 1 | 2.255 | 25.624 | 44.887 | 80.708 | 96 | 11.82 | 3.05 |
| F | 1 | 2.249 | 22.570 | 43.411 | 79.926 | 72 | 8.96 | 2.29 |
| F | 1 | 2.268 | 24.514 | 44.469 | 80.490 | 89 | 11.01 | 2.84 |
| F | 1 | 2.265 | 23.872 | 44.040 | 80.260 | 82 | 10.18 | 2.62 |
| F | 1 | 2.306 | 24.194 | 44.113 | 80.295 | 83 | 10.32 | 2.65 |
| F | 1 | 2.002 | 25.211 | 45.671 | 81.183 | 111 | 13.33 | 3.51 |
| F | 1 | 1.977 | 25.267 | 45.788 | 81.262 | 114 | 13.56 | 3.58 |
| F | 1 | 2.305 | 25.898 | 44.908 | 80.714 | 96 | 11.86 | 3.05 |
| F | 1 | 2.276 | 23.221 | 43.906 | 80.193 | 80 | 9.92 | 2.55 |
| F | 1 | 2.297 | 21.541 | 43.275 | 79.862 | 70 | 8.70 | 2.23 |
| K | 1 | 2.538 | 13.894 | 40.632 | 78.493 | 58 | 1.79 | 0.45 |
| K | 1 | 2.516 | 13.698 | 40.607 | 78.482 | 58 | 1.76 | 0.45 |
| Ca | 1 | 2.226 | 22.268 | 43.743 | 80.115 | 164 | 4.68 | 1.21 |
| Ca | 1 | 2.282 | 19.228 | 42.426 | 79.423 | 120 | 3.44 | 0.88 |
| Ca | 1 | 2.268 | 22.344 | 43.643 | 80.060 | 161 | 4.58 | 1.18 |
| Ca | 1 | 2.261 | 23.025 | 43.884 | 80.185 | 169 | 4.81 | 1.24 |
| Ca | 1 | 2.191 | 22.295 | 43.781 | 80.136 | 166 | 4.71 | 1.21 |
| Ca | 1 | 2.250 | 22.576 | 43.664 | 80.068 | 161 | 4.60 | 1.18 |
| Ca | 1 | 2.260 | 20.743 | 42.979 | 79.710 | 138 | 3.96 | 1.01 |
| Ca | 1 | 2.249 | 21.040 | 43.431 | 79.953 | 154 | 4.38 | 1.13 |
| Ca | 1 | 2.306 | 19.128 | 42.397 | 79.408 | 119 | 3.41 | 0.87 |
| Ca | 1 | 2.277 | 22.272 | 43.555 | 80.011 | 158 | 4.50 | 1.16 |
| Ca | 1 | 2.185 | 22.181 | 43.729 | 80.108 | 164 | 4.66 | 1.20 |
| Ca | 1 | 2.268 | 23.103 | 43.888 | 80.186 | 169 | 4.81 | 1.24 |
| Rb | 1 | 2.629 | 9.394 | 39.664 | 78.002 | 61 | 0.40 | 0.10 |
| Rb | 1 | 2.677 | 9.324 | 39.667 | 78.004 | 61 | 0.40 | 0.10 |
| Rb | 1 | 2.712 | 8.711 | 39.544 | 77.942 | 52 | 0.34 | 0.09 |
| Rb | 1 | 2.603 | 9.415 | 39.657 | 77.999 | 60 | 0.39 | 0.10 |
| Rb | 1 | 2.701 | 8.964 | 39.598 | 77.969 | 56 | 0.37 | 0.09 |
| Rb | 1 | 2.596 | 9.435 | 39.680 | 78.011 | 62 | 0.40 | 0.10 |
| Au | 1 | 1.964 | 7.802 | 40.078 | 78.244 | 219 | 0.25 | 0.07 |
| Au | 1 | 1.996 | 7.854 | 39.985 | 78.192 | 202 | 0.24 | 0.06 |
| Au | 1 | 1.991 | 8.078 | 40.014 | 78.207 | 207 | 0.24 | 0.06 |
| Au | 1 | 1.977 | 7.625 | 40.048 | 78.228 | 214 | 0.25 | 0.07 |

### Limits

As a test, six supercells were drawn from the harmonic phonons' own distribution of displacements, with zero-point motion. This is the rms force that the harmonic constants miss in them, as a share of the whole, at the first of 100, 300 and 600 K where it passes 40%. The test's supercell is smaller than the phonons', and has harmonic constants of its own. A large share need not shift an element's mean frequency much.

| T (K) | All atoms of S20 | F | K | Ca | Rb | Au |
| --- | --- | --- | --- | --- | --- | --- |
| 600 | 45% | 45% | 56% | 46% | 46% | 40% |

The motion is harmonic, so the peaks are symmetric. These values have no error bar of their own. With the force constants interpolated between the supercell's own wave vectors, S20 has imaginary modes down to 1.62i THz, which are left out of any sum that meets them. At q = (−1/4, −1/2, −1/4) in the conventional cell's reciprocal axes, interpolation gives 1.62i THz, and a supercell that holds that wave vector gives 1.60i THz. So the structure may distort when cold, and values that hang on the lowest modes are unsure. In S20 45% of the rms force at 600 K isn't harmonic, so its values at that temperature and above are rough. No separate long-range electric term is added to the phonons, so the splitting of longitudinal from transverse optical modes is missing at Γ and rough near it. The Ca–F shell has no clear end, as the next distance after 2.625 Å is 2.789 Å.

## Optical properties of KRb3Ca6Au2F18 in polymorph S20

It is one ordered structure, in space group Pm.

#### Set-up

The cell has 60 atoms, and these vectors in Å, which fix the axes x, y and z and all fractional coordinates: a₁ = (0.0000, -3.5322, 0.0000); a₂ = (-12.0635, 0.0000, -0.0072); a₃ = (0.8612, 0.0000, -22.6836). The ground state is that of r²SCAN+rVV10 in VASP, at 600 eV on a 5×2×1 mesh, with 520 valence electrons.

```
       N       E                     dE             d eps       ncg     rms          rms(c)
DAV:   1    -0.757885745774E+03   -0.75789E+03   -0.28463E+01  6656   0.540E+01    0.851E+01
DAV:   2    -0.755634364099E+03    0.22514E+01   -0.92052E+00  6976   0.184E+01    0.524E+01
DAV:   3    -0.755673989591E+03   -0.39625E-01   -0.39986E+00  7264   0.118E+01    0.809E+00
DAV:   4    -0.755477074681E+03    0.19691E+00   -0.12058E+00  7112   0.810E+00    0.484E+00
DAV:   5    -0.755486089693E+03   -0.90150E-02   -0.19665E-01  7048   0.169E+00    0.215E+00
DAV:   6    -0.755484702204E+03    0.13875E-02   -0.33725E-02  7464   0.983E-01    0.263E+00
DAV:   7    -0.755480780017E+03    0.39222E-02   -0.11121E-02  7008   0.847E-01    0.177E+00
DAV:   8    -0.755482367338E+03   -0.15873E-02   -0.66041E-03  7112   0.554E-01    0.947E-01
DAV:   9    -0.755481762414E+03    0.60492E-03   -0.19584E-03  7304   0.317E-01    0.110E+00
DAV:  10    -0.755481185353E+03    0.57706E-03   -0.12243E-03  7376   0.264E-01    0.587E-01
DAV:  11    -0.755480838918E+03    0.34643E-03   -0.92237E-04  7168   0.269E-01    0.831E-02
DAV:  12    -0.755480868224E+03   -0.29306E-04   -0.96822E-04  7296   0.129E-01    0.800E-02
DAV:  13    -0.755480878212E+03   -0.99877E-05   -0.13977E-04  4912   0.724E-02
   1 F= -.75548088E+03 E0= -.75548088E+03  d E =-.233568E-88
```

Its density was then held while many empty bands were found on other meshes. ε₂ is the sum of the squared dipoles of all the vertical transitions at each energy, broadened by Gaussians of 0.1 eV, since tetrahedra need too much memory in so large a cell. This treats electrons and holes as independent, so it has no excitons, no local fields and no transitions that need a phonon. These are the optical run's main settings.

```
ENCUT = 600
NBANDS = 531
ISMEAR = 0
SIGMA = 0.1
METAGGA = R2SCAN
LUSE_VDW = True
BPARAM = 11.95
CPARAM = 0.0093
ICHARG = 11
LOPTICS = True
OMEGAMAX = 120
NEDOS = 12001
CSHIFT = 1e-06
```

#### Convergence

On the 5×1×1 mesh VASP's real part begins with the static tensor:

```
  frequency dependent      REAL DIELECTRIC FUNCTION (independent particle, no local field effects) density-density
     E(ev)        X           Y           Z
    0.000000    2.428718    2.503830    2.346288
```

On the 7×2×1 mesh VASP's real part begins with the static tensor:

```
  frequency dependent      REAL DIELECTRIC FUNCTION (independent particle, no local field effects) density-density
     E(ev)        X           Y           Z
    0.000000    2.441026    2.525957    2.352905
```

| Mesh | Distinct points | Bands | Complete to (eV) | Least direct gap (eV) | ε₁(0) along x | Along y | Along z | Mean |
| --- | --- | --- | --- | --- | --- | --- | --- | --- |
| 5×1×1 | 3 | 536 | 23.47 | 3.168 | 2.428 | 2.504 | 2.346 | 2.426 |
| 7×2×1 | 8 | 544 | 23.88 | 3.168 | 2.441 | 2.526 | 2.353 | 2.440 |

A run is complete up to its top band's lowest level, measured from the valence top. VASP rounds the number of bands up to suit its processors, so two meshes can have unlike numbers. The finer mesh is the one used from here on. As a check, the static limit was also summed directly from the dipoles at the mesh's points, as ε = 1 + (8π e²/V) Σ w r²/ΔE, where r² is the squared dipole as a mean over x, y and z, with e² = 14.400 eV Å, V = 966.60 Å³ and w each point's weight with its spins. That gives 2.440, against 2.440 from VASP. Up to 21 eV, where both runs are complete, this sum is 2.173 on the coarser mesh and 2.180 on the finer. The table shows how this sum and the oscillator strengths build up with the transitions' energy.

| Up to (eV) | ε₁(0) so far | Electrons' worth of strength |
| --- | --- | --- |
| 4 | 1.029 | 0.25 |
| 5 | 1.146 | 1.80 |
| 6 | 1.259 | 4.24 |
| 7 | 1.311 | 5.75 |
| 8 | 1.377 | 8.40 |
| 9 | 1.436 | 11.39 |
| 10 | 1.498 | 15.31 |
| 11 | 1.613 | 24.28 |
| 12 | 1.740 | 36.07 |
| 14 | 1.904 | 55.04 |
| 16 | 1.974 | 66.02 |
| 18 | 2.054 | 82.30 |
| 20 | 2.136 | 103.09 |
| 22 | 2.220 | 128.82 |
| 24 | 2.279 | 150.69 |
| 26 | 2.317 | 167.55 |
| 28 | 2.379 | 199.38 |
| 30 | 2.422 | 224.52 |
| all | 2.440 | 242.12 |

A complete set of bands would give about the cell's 520 electrons, so 278 are missing, all in transitions above 23.88 eV. One electron's strength at the energy ΔE adds (4π e² ħ²/mV)/ΔE² = 1.43 eV²/ΔE² to the static permittivity. So the permittivity here is too low, by at most 278 × 1.43/23.88² = 0.70, and by less as far as those transitions lie higher.

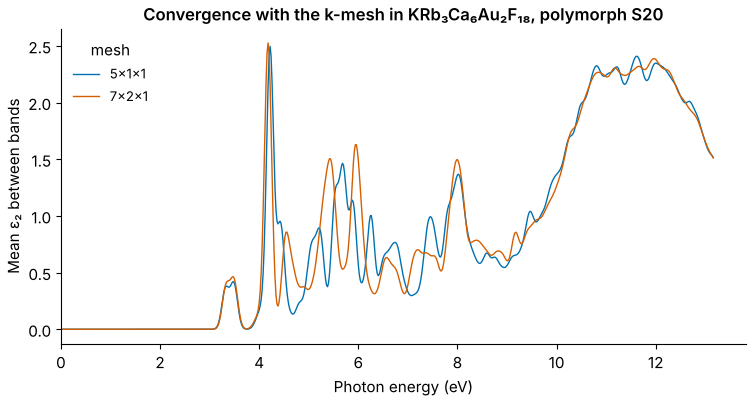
The mean ε₂ of transitions between bands on each k-mesh, as calculated, with no shift and no further smoothing.

#### The gap

The band edges were sought on the finer mesh and in a further run at the held density, at Γ and at the band edges' own points. These are VASP's levels in eV round the gap, where the edges and the least direct gap lie.

```
 k-point     2 :       0.4286    0.5000    0.0000
  band No.  band energies     occupation
    259       1.7467      2.00000
    260       1.9677      2.00000
    261       5.2912      0.00000
    262       5.3307      0.00000
 k-point     1 :       0.0000    0.0000    0.0000
  band No.  band energies     occupation
    259       1.1927      2.00000
    260       1.4666      2.00000
    261       4.6349      0.00000
    262       4.7584      0.00000
```

So r²SCAN+rVV10 has the valence top at (0.429, 0.5, 0) and the conduction bottom at Γ, and its gap is 4.6349 − 1.9677 = 2.667 eV. The least direct gap is 3.168 eV, at Γ.

A semilocal functional tends to make gaps too narrow, so the levels were calculated again in the hybrid HSE06. A gap needs fewer k-points than a spectrum does. It was run at 500 eV on a 4×2×1 mesh, with the band edges' own points added at no weight where the mesh lacks them. r²SCAN was run first with the same settings and no rVV10, to give the starting orbitals and a gap to compare with.

```
 k-point     6 :       0.5000    0.5000    0.0000
  band No.  band energies     occupation
    259       1.8414      2.00000
    260       2.0480      2.00000
    261       5.5856      0.00000
    262       5.6161      0.00000
 k-point     1 :       0.0000    0.0000    0.0000
  band No.  band energies     occupation
    259       1.2155      2.00000
    260       1.4866      2.00000
    261       4.6806      0.00000
    262       4.7998      0.00000
```

Its gap is 4.6806 − 2.0480 = 2.633 eV, and its least direct gap among these few points 3.194 eV. The hybrid then took these settings and cycles.

```
ENCUT = 500
NBANDS = 272
GGA = PE
LHFCALC = True
HFSCREEN = 0.20787
PRECFOCK = Fast
```

```
       N       E                     dE             d eps       ncg     rms          rms(c)
DAV:   1    -0.435490922687E+03   -0.43549E+03   -0.67244E+00  5488   0.135E+01    0.137E+01
DAV:   2    -0.435595283416E+03   -0.10436E+00   -0.65011E-01  7168   0.370E+00    0.123E+01
DAV:   3    -0.435594535795E+03    0.74762E-03   -0.65540E-02  6496   0.941E-01    0.991E+00
DAV:   4    -0.435590126348E+03    0.44094E-02   -0.22493E-02  5040   0.461E-01    0.750E+00
DAV:   5    -0.435588620502E+03    0.15058E-02   -0.95264E-03  3248   0.323E-01    0.584E+00
DAV:   6    -0.435587997815E+03    0.62269E-03   -0.57079E-03  3168   0.324E-01    0.447E+00
DAV:   7    -0.435587794433E+03    0.20338E-03   -0.39746E-03  3152   0.309E-01
   1 F= -.43558779E+03 E0= -.43558779E+03  d E =-.181872E-17
```

These are its levels at every point that was run.

```
 k-point     1 :       0.0000    0.0000    0.0000
  band No.  band energies     occupation
    259       0.5891      2.00000
    260       0.8778      2.00000
    261       5.1745      0.00000
    262       5.2930      0.00000
 k-point     2 :       0.2500    0.0000    0.0000
  band No.  band energies     occupation
    259       0.8039      2.00000
    260       1.0798      2.00000
    261       5.3927      0.00000
    262       5.4822      0.00000
 k-point     3 :       0.5000    0.0000    0.0000
  band No.  band energies     occupation
    259       1.3468      2.00000
    260       1.5564      2.00000
    261       5.8029      0.00000
    262       5.8463      0.00000
 k-point     4 :       0.0000    0.5000    0.0000
  band No.  band energies     occupation
    259       0.5899      2.00000
    260       0.8737      2.00000
    261       5.1836      0.00000
    262       5.3048      0.00000
 k-point     5 :       0.2500    0.5000    0.0000
  band No.  band energies     occupation
    259       0.8069      2.00000
    260       1.0824      2.00000
    261       5.3995      0.00000
    262       5.4907      0.00000
 k-point     6 :       0.5000    0.5000    0.0000
  band No.  band energies     occupation
    259       1.3503      2.00000
    260       1.5599      2.00000
    261       5.8077      0.00000
    262       5.8472      0.00000
 k-point     7 :       0.4286    0.5000    0.0000
  band No.  band energies     occupation
    259       1.2695      2.00000
    260       1.4894      2.00000
    261       5.7263      0.00000
    262       5.7337      0.00000
```

The valence top lies at (0.5, 0.5, 0) and the conduction bottom at Γ, so the gap is 5.1745 − 1.5599 = 3.615 eV. Among these points the least direct gap is 4.237 eV, at (0.429, 0.5, 0). At the same settings the hybrid thus changes the gap by +0.982 eV. Those settings, with no rVV10, a lower cutoff and fewer points, take the gap from r²SCAN+rVV10's 2.667 to 2.633 eV, which no error bar here covers. Against the gap of the spectrum's own bands, HSE06's lies 3.6146 − 2.6672 = 0.9474 eV higher. Moving all their empty levels up by that puts their least direct gap at 3.168 + 0.947 = 4.12 eV.

For an error bar both were run again on a 3×1×1 mesh. First r²SCAN, then HSE06:

```
 k-point     3 :       0.4286    0.5000    0.0000
  band No.  band energies     occupation
    259       1.7556      2.00000
    260       1.9725      1.99919
    261       5.3464      0.00000
    262       5.3830      0.00000
 k-point     1 :       0.0000    0.0000    0.0000
  band No.  band energies     occupation
    259       1.2048      2.00000
    260       1.4758      2.00000
    261       4.6683      0.00000
    262       4.7868      0.00000
```

```
 k-point     3 :       0.4286    0.5000    0.0000
  band No.  band energies     occupation
    259       1.2692      2.00000
    260       1.4876      0.01021
    261       5.7115      0.00000
    262       5.7185      0.00000
 k-point     1 :       0.0000    0.0000    0.0000
  band No.  band energies     occupation
    259       0.5717      2.00000
    260       0.8604      2.00000
    261       5.1645      0.00000
    262       5.2826      0.00000
```

Filled bands are counted from the number of electrons, so the lower half of each point's levels is filled. VASP prints other occupations for some, since it smears them, and points of no weight don't set its Fermi level.

Here the gaps are 4.6683 − 1.9725 = 2.696 eV and 5.1645 − 1.4876 = 3.677 eV, so the hybrid's change is +0.981 eV. HSE06's gaps on the two meshes differ by |3.6146 − 3.6769| = 0.0623 eV.

Heavy atoms' orbitals make up part of the band edges, so r²SCAN was also run with spinors and spin–orbit coupling, self-consistently on a 4×1×1 mesh with the band edges' own points added. These are the edges without the coupling, and then with it, where each level holds one electron.

```
 k-point     3 :       0.5000    0.0000    0.0000
  band No.  band energies     occupation
    259       1.5283      2.00000
    260       1.7368      2.00000
    261       5.2726      0.00000
    262       5.3050      0.00000
 k-point     1 :       0.0000    0.0000    0.0000
  band No.  band energies     occupation
    259       0.9055      2.00000
    260       1.1788      2.00000
    261       4.3706      0.00000
    262       4.4918      0.00000
```

```
 k-point     3 :       0.5000    0.0000    0.0000
  band No.  band energies     occupation
    517       1.6722      1.00000
    518       1.6722      1.00000
    519       1.8552      1.00000
    520       1.8552      1.00000
    521       5.2418      0.00000
    522       5.2418      0.00000
    523       5.2806      0.00000
    524       5.2806      0.00000
 k-point     1 :       0.0000    0.0000    0.0000
  band No.  band energies     occupation
    517       1.1042      1.00000
    518       1.1042      1.00000
    519       1.3319      1.00000
    520       1.3319      1.00000
    521       4.3894      0.00000
    522       4.3894      0.00000
    523       4.5049      0.00000
    524       4.5049      0.00000
```

The gap goes from 4.3706 − 1.7368 = 2.634 eV to 4.3894 − 1.8552 = 2.534 eV, a change of -0.100 eV. Added to HSE06's gap, that gives 3.51 eV. The spectrum below leaves the coupling out.

#### Which transitions are allowed

A transition's oscillator strength along an axis is f = ΔE |r|² / (ħ²/2m), with r the dipole between its two states, read from VASP's file WAVEDER. It is added up over degenerate levels, for one spin. ħ²/2m is 3.810 eV Å². Here and below, physical constants are CODATA's. V1 is the highest filled band and C1 the lowest empty one. Here a transition counts as allowed if f reaches 0.05 along some axis, as forbidden if it stays under 0.001, and as weak in between. These are the lowest at the points of the further run, among those from at most the 11 highest filled bands to at most the 7 lowest empty ones, with r²SCAN+rVV10's own energies.

At Γ:

| ΔE (eV) | From | To | r² along x, y, z (Å²) | f along x | f along y | f along z | Kind |
| --- | --- | --- | --- | --- | --- | --- | --- |
| 3.168 | V1 (Au d 76% and F p 14%) | C1 (Au d 48% and F p 29%) | 0.0010, 0.0000, 0.0005 | 0.0008 | 0.0000 | 0.0004 | forbidden |
| 3.292 | V1 (Au d 76% and F p 14%) | C2 (Au d 49% and F p 31%) | 0.1161, 0.0000, 0.0535 | 0.1003 | 0.0000 | 0.0463 | allowed |
| 3.442 | V2 (Au d 77% and F p 14%) | C1 (Au d 48% and F p 29%) | 0.1597, 0.0000, 0.0676 | 0.1443 | 0.0000 | 0.0611 | allowed |
| 3.566 | V2 (Au d 77% and F p 14%) | C2 (Au d 49% and F p 31%) | 0.0040, 0.0000, 0.0021 | 0.0038 | 0.0000 | 0.0019 | weak |
| 3.842 | V3 (Au d 74% and F p 26%) | C1 (Au d 48% and F p 29%) | 0.0000, 0.0000, 0.0000 | 0.0000 | 0.0000 | 0.0000 | forbidden |
| 3.846 | V1 (Au d 76% and F p 14%) | C3 (Au d 38%, F p 30% and Au s 15%) | 0.0001, 0.0000, 0.0000 | 0.0001 | 0.0000 | 0.0000 | forbidden |
| 3.955 | V1 (Au d 76% and F p 14%) | C4 (Au d 37%, F p 31% and Au s 15%) | 0.1082, 0.0000, 0.0196 | 0.1124 | 0.0000 | 0.0204 | allowed |
| 3.961 | V4 (Au d 74% and F p 25%) | C1 (Au d 48% and F p 29%) | 0.0000, 0.0000, 0.0000 | 0.0000 | 0.0000 | 0.0000 | forbidden |
| 3.965 | V3 (Au d 74% and F p 26%) | C2 (Au d 49% and F p 31%) | 0.0005, 0.0000, 0.0000 | 0.0005 | 0.0000 | 0.0000 | forbidden |
| 3.992 | V5 (Au d 76% and F p 24%) | C1 (Au d 48% and F p 29%) | 0.0000, 0.0000, 0.0000 | 0.0000 | 0.0000 | 0.0000 | forbidden |
| 4.037 | V6 (Au d 78% and F p 21%) | C1 (Au d 48% and F p 29%) | 0.0000, 0.0000, 0.0000 | 0.0000 | 0.0000 | 0.0000 | forbidden |
| 4.048 | V7 (Au d 76% and F p 24%) | C1 (Au d 48% and F p 29%) | 0.0000, 0.0000, 0.0003 | 0.0001 | 0.0000 | 0.0003 | forbidden |

At (0.429, 0.5, 0):

| ΔE (eV) | From | To | r² along x, y, z (Å²) | f along x | f along y | f along z | Kind |
| --- | --- | --- | --- | --- | --- | --- | --- |
| 3.324 | V1 (Au d 73% and F p 16%) | C1 (Au d 30%, F p 29%, Au p 20% and Au s 12%) | 0.0000, 0.0000, 0.0000 | 0.0000 | 0.0000 | 0.0000 | forbidden |
| 3.363 | V1 (Au d 73% and F p 16%) | C2 (Au d 30%, F p 29%, Au p 22% and Au s 10%) | 0.0736, 0.0024, 0.0244 | 0.0650 | 0.0021 | 0.0215 | allowed |
| 3.545 | V2 (Au d 74% and F p 15%) | C1 (Au d 30%, F p 29%, Au p 20% and Au s 12%) | 0.0792, 0.0144, 0.0278 | 0.0737 | 0.0134 | 0.0259 | allowed |
| 3.584 | V2 (Au d 74% and F p 15%) | C2 (Au d 30%, F p 29%, Au p 22% and Au s 10%) | 0.0000, 0.0000, 0.0000 | 0.0000 | 0.0000 | 0.0000 | forbidden |
| 4.137 | V3 (Au d 81% and Au s 10%) | C1 (Au d 30%, F p 29%, Au p 20% and Au s 12%) | 0.0000, 0.0004, 0.0000 | 0.0000 | 0.0004 | 0.0000 | forbidden |
| 4.176 | V3 (Au d 81% and Au s 10%) | C2 (Au d 30%, F p 29%, Au p 22% and Au s 10%) | 0.0009, 1.8659, 0.0003 | 0.0010 | 2.0453 | 0.0003 | allowed |
| 4.181 | V4 (Au d 81% and Au s 11%) | C1 (Au d 30%, F p 29%, Au p 20% and Au s 12%) | 0.0023, 1.7396, 0.0006 | 0.0025 | 1.9087 | 0.0006 | allowed |
| 4.220 | V4 (Au d 81% and Au s 11%) | C2 (Au d 30%, F p 29%, Au p 22% and Au s 10%) | 0.0000, 0.0004, 0.0000 | 0.0000 | 0.0004 | 0.0000 | forbidden |
| 4.325 | V1 (Au d 73% and F p 16%) | C3 (Au s 28%, F p 23%, Au p 18% and Au d 17%) | 0.0000, 0.0000, 0.0000 | 0.0000 | 0.0000 | 0.0000 | forbidden |
| 4.495 | V1 (Au d 73% and F p 16%) | C4 (Au s 28%, F p 23%, Au d 18% and Au p 16%) | 0.0675, 0.4338, 0.0125 | 0.0796 | 0.5118 | 0.0148 | allowed |
| 4.499 | V5 (Au d 75% and F p 24%) | C1 (Au d 30%, F p 29%, Au p 20% and Au s 12%) | 0.0000, 0.0000, 0.0000 | 0.0000 | 0.0000 | 0.0000 | forbidden |
| 4.539 | V5 (Au d 75% and F p 24%) | C2 (Au d 30%, F p 29%, Au p 22% and Au s 10%) | 0.0003, 0.0063, 0.0000 | 0.0003 | 0.0075 | 0.0000 | weak |

The lowest transition, at Γ, goes from Au d 76% and F p 14% to Au d 48% and F p 29%. It is forbidden. The lowest allowed one at the points listed lies 0.124 eV higher, at Γ.

#### The spectrum

These are rows of VASP's imaginary part, every 0.1 eV and then every 0.5, on the 7×2×1 mesh, from just under the gap, before any shift.

```
  frequency dependent IMAGINARY DIELECTRIC FUNCTION (independent particle, no local field effects) density-density
     E(ev)      X         Y         Z
    2.900000    0.000001    0.000000    0.000000
    3.000000    0.000087    0.000000    0.000041
    3.100000    0.006590    0.000021    0.002646
    3.200000    0.168370    0.000841    0.063537
    3.300000    0.767096    0.005880    0.281629
    3.400000    0.947472    0.015497    0.344293
    3.500000    0.938412    0.038964    0.341254
    3.600000    0.316058    0.025137    0.114692
    3.700000    0.023468    0.002736    0.008322
    3.800000    0.028903    0.003629    0.004752
    3.900000    0.157816    0.040303    0.026088
    4.000000    0.232802    0.466488    0.044144
    4.100000    0.234768    4.261873    0.065542
    4.200000    0.163530    6.908848    0.064709
    4.300000    0.079627    1.768430    0.045413
    4.400000    0.106254    0.461939    0.120924
    4.500000    0.267913    1.644133    0.233218
    4.600000    0.260536    1.904047    0.197022
    4.700000    0.189774    1.308152    0.167034
    4.800000    0.226195    0.675401    0.270141
    4.900000    0.276154    0.429953    0.451700
    5.000000    0.462518    0.295477    0.316382
    5.100000    0.808869    0.259662    0.317386
    5.200000    1.522080    0.321273    0.535734
    5.300000    2.353689    0.488538    0.697834
    5.400000    2.095070    1.718991    0.632172
    5.500000    1.576265    1.856764    0.595889
    5.600000    0.915105    0.799730    0.417924
    5.700000    0.358232    0.992358    0.224367
    5.800000    0.892466    0.991231    0.378019
    5.900000    2.209526    1.448337    0.841523
    6.000000    2.214417    1.187850    0.978522
    6.100000    1.377154    0.261983    0.808751
    6.200000    0.586611    0.118583    0.578484
    6.300000    0.511105    0.085610    0.365109
    6.400000    0.630216    0.101875    0.366344
    6.500000    0.998377    0.186138    0.529631
    6.600000    1.084322    0.303938    0.500240
    6.700000    0.892888    0.404198    0.373570
    6.800000    0.764430    0.333864    0.332990
    6.900000    0.481328    0.233583    0.279670
    7.000000    0.372194    0.477143    0.319239
    7.100000    0.465335    0.938680    0.456147
    7.200000    0.558445    0.977111    0.579267
    7.300000    0.490383    0.527514    0.990139
    7.400000    0.434421    0.245873    1.331042
    7.500000    0.410652    0.169159    1.341716
    7.600000    0.373045    0.163462    1.231662
    7.700000    0.428950    0.179477    0.991725
    7.800000    0.694344    0.184343    1.822450
    7.900000    0.894604    0.237907    2.777190
    8.000000    0.988960    0.360446    3.114551
    8.100000    0.926466    0.408913    2.434178
    8.200000    0.713151    0.324736    1.485842
    8.300000    0.639943    0.352141    1.311544
    8.400000    0.689743    0.428700    1.239052
    8.500000    0.702804    0.456615    1.075903
    8.600000    0.776569    0.386742    0.899990
    8.700000    0.728463    0.389544    0.831331
    8.800000    0.642583    0.440757    0.982796
    8.900000    0.604873    0.445865    0.981264
    9.000000    0.541991    0.462366    0.795241
    9.100000    0.635817    0.518025    1.027488
    9.200000    0.734177    0.542674    1.276085
    9.300000    0.761224    0.542713    0.988700
    9.400000    0.836077    0.616452    1.129554
    9.500000    0.859963    0.673454    1.211271
    9.600000    0.901646    0.838514    1.165645
    9.700000    0.923015    1.044187    1.013506
    9.800000    1.031194    1.189575    1.013827
    9.900000    1.161516    1.235822    1.077311
   10.000000    1.239907    1.370954    1.171948
   10.100000    1.371285    1.579594    1.249186
   10.200000    1.594098    1.797858    1.410727
   10.300000    1.710165    1.926022    1.618570
   10.400000    1.724914    1.946766    1.740066
   10.500000    1.855213    2.028525    1.951506
   10.600000    2.024703    2.035646    2.156852
   10.700000    2.226396    2.008319    2.356883
   10.800000    2.191735    2.123492    2.461052
   10.900000    2.082063    2.247367    2.452377
   11.000000    2.045842    2.311303    2.337944
   11.100000    2.167186    2.354067    2.273604
   11.200000    2.237169    2.425517    2.223940
   11.300000    2.174843    2.480438    2.102968
   11.400000    2.143844    2.496897    2.077024
   11.500000    2.152983    2.628801    2.031820
   11.600000    2.175554    2.671105    2.068927
   11.700000    2.186923    2.647550    2.098279
   11.800000    2.190230    2.626000    2.085905
   11.900000    2.243922    2.631915    2.216355
   12.000000    2.237611    2.570268    2.322635
   12.100000    2.196810    2.563739    2.185695
   12.200000    2.266155    2.482653    2.131068
   12.300000    2.304590    2.402637    2.062607
   12.400000    2.199391    2.385862    1.862255
   12.500000    2.055517    2.294662    1.824485
   12.600000    2.020923    2.207896    1.777616
   12.700000    2.070283    2.118728    1.610804
   12.800000    2.144759    1.967465    1.530781
   12.900000    2.079617    1.772890    1.496629
   13.000000    1.789798    1.712303    1.445654
   13.100000    1.575078    1.649161    1.446064
   13.500000    1.151089    1.229136    1.161569
   14.000000    1.025878    0.944733    0.926244
   14.500000    0.935429    0.847287    0.733002
   15.000000    0.840646    0.932821    0.725909
   15.500000    0.731889    0.762496    0.774156
   16.000000    0.826548    0.975659    0.706817
   16.500000    0.976498    1.140265    0.821253
   17.000000    1.091529    1.371973    0.831257
   17.500000    1.099268    1.512711    1.008920
   18.000000    1.093953    1.146881    1.139606
   18.500000    1.115262    1.009399    1.111611
   19.000000    1.298310    1.084674    1.266091
   19.500000    1.461825    1.182446    1.262357
   20.000000    1.480616    1.388690    1.480467
   20.500000    1.509174    1.302837    1.517369
   21.000000    1.383495    1.317946    1.366143
   21.500000    1.312829    1.337328    1.504148
   22.000000    1.045007    1.242883    1.127962
   22.500000    1.042284    1.024054    1.168895
   23.000000    1.069727    0.993533    1.249720
   23.500000    1.017184    1.063745    1.032188
```

Every transition under 30 eV was moved up by the 0.947 eV that brings the gap to HSE06's, with its dipole kept, and ε₁ was found again. That takes the mean static permittivity from 2.44 to 2.32, with principal values from 2.25 to 2.39.

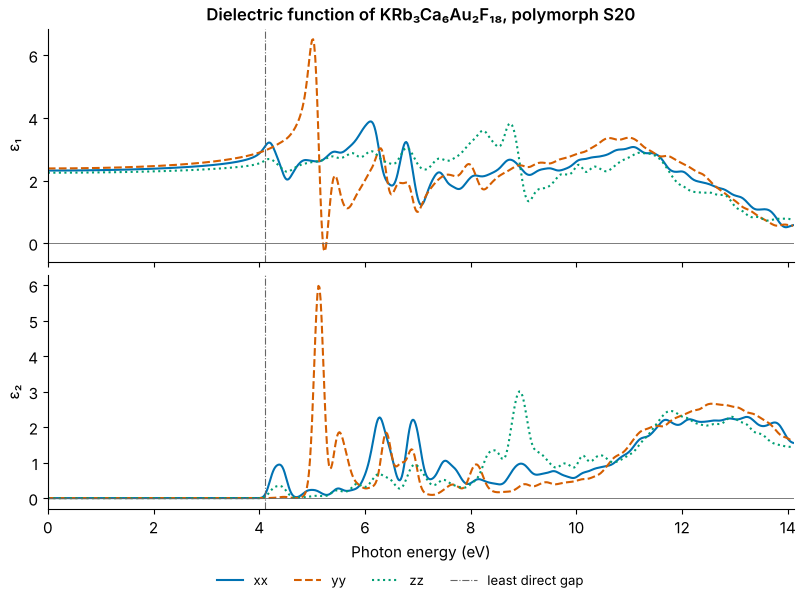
The real (top) and imaginary (bottom) diagonal parts of the dielectric tensor from independent transitions in r²SCAN+rVV10, moved up by 0.95 eV to HSE06's gap, smoothed by 0.05 eV.

The table gives the tensor that results, in the axes above, each value as a mean over 0.02 eV. The complex index is n + ik = √ε, the absorption coefficient is α = 4πk/λ, and the reflectance face on is |(√ε − 1)/(√ε + 1)|². In the table n, k and α are those of the mean of the tensor's diagonal, and R is the mean over its three principal polarisations.

| Energy (eV) | ε₁ xx | ε₁ yy | ε₁ zz | ε₁ xz | ε₂ xx | ε₂ yy | ε₂ zz | ε₂ xz | n | k | α (1/µm) | R (%) |
| --- | --- | --- | --- | --- | --- | --- | --- | --- | --- | --- | --- | --- |
| 0.0 | 2.32 | 2.39 | 2.25 | 0.01 | 0.00 | 0.00 | 0.00 | 0.00 | 1.522 | 0.000 | 0.00 | 4.3 |
| 0.5 | 2.32 | 2.39 | 2.25 | 0.01 | 0.00 | 0.00 | 0.00 | 0.00 | 1.523 | 0.000 | 0.00 | 4.3 |
| 1.0 | 2.33 | 2.40 | 2.26 | 0.01 | 0.00 | 0.00 | 0.00 | 0.00 | 1.527 | 0.000 | 0.00 | 4.3 |
| 1.5 | 2.35 | 2.42 | 2.27 | 0.01 | 0.00 | 0.00 | 0.00 | 0.00 | 1.532 | 0.000 | 0.00 | 4.4 |
| 2.0 | 2.38 | 2.46 | 2.29 | 0.01 | 0.00 | 0.00 | 0.00 | 0.00 | 1.541 | 0.000 | 0.00 | 4.5 |
| 2.5 | 2.42 | 2.51 | 2.32 | 0.01 | 0.00 | 0.00 | 0.00 | 0.00 | 1.554 | 0.000 | 0.00 | 4.7 |
| 3.0 | 2.48 | 2.58 | 2.36 | 0.01 | 0.00 | 0.00 | 0.00 | 0.00 | 1.572 | 0.000 | 0.00 | 4.9 |
| 3.2 | 2.51 | 2.62 | 2.38 | 0.01 | 0.00 | 0.00 | 0.00 | 0.00 | 1.582 | 0.000 | 0.00 | 5.1 |
| 3.3 | 2.53 | 2.64 | 2.39 | 0.01 | 0.00 | 0.00 | 0.00 | 0.00 | 1.587 | 0.000 | 0.00 | 5.1 |
| 3.4 | 2.55 | 2.67 | 2.40 | 0.00 | 0.00 | 0.00 | 0.00 | 0.00 | 1.593 | 0.000 | 0.00 | 5.2 |
| 3.5 | 2.57 | 2.69 | 2.41 | 0.00 | 0.00 | 0.00 | 0.00 | 0.00 | 1.600 | 0.000 | 0.00 | 5.3 |
| 3.6 | 2.60 | 2.72 | 2.43 | 0.00 | 0.00 | 0.00 | 0.00 | 0.00 | 1.608 | 0.000 | 0.00 | 5.4 |
| 3.7 | 2.64 | 2.76 | 2.45 | 0.00 | 0.00 | 0.00 | 0.00 | 0.00 | 1.617 | 0.000 | 0.00 | 5.6 |
| 3.8 | 2.68 | 2.80 | 2.47 | 0.00 | 0.00 | 0.00 | 0.00 | 0.00 | 1.628 | 0.000 | 0.00 | 5.7 |
| 3.9 | 2.75 | 2.84 | 2.50 | -0.01 | 0.00 | 0.00 | 0.00 | 0.00 | 1.642 | 0.000 | 0.00 | 5.9 |
| 4.0 | 2.85 | 2.89 | 2.54 | -0.03 | 0.00 | 0.00 | 0.00 | 0.00 | 1.661 | 0.000 | 0.00 | 6.2 |
| 4.1 | 3.06 | 2.95 | 2.63 | -0.09 | 0.00 | 0.00 | 0.00 | 0.00 | 1.696 | 0.000 | 0.00 | 6.7 |
| 4.2 | 3.30 | 3.02 | 2.72 | -0.11 | 0.47 | 0.00 | 0.17 | -0.27 | 1.737 | 0.061 | 2.62 | 7.4 |
| 4.3 | 2.91 | 3.11 | 2.58 | 0.42 | 0.92 | 0.01 | 0.33 | -0.34 | 1.697 | 0.124 | 5.40 | 7.2 |
| 4.4 | 2.50 | 3.21 | 2.44 | 0.46 | 0.99 | 0.03 | 0.36 | 0.37 | 1.655 | 0.139 | 6.19 | 6.6 |
| 4.5 | 1.96 | 3.30 | 2.25 | -0.14 | 0.65 | 0.04 | 0.24 | 0.38 | 1.586 | 0.097 | 4.42 | 5.7 |
| 4.6 | 2.13 | 3.47 | 2.32 | -0.18 | 0.10 | 0.01 | 0.04 | 0.06 | 1.624 | 0.014 | 0.68 | 5.6 |
| 4.7 | 2.43 | 3.73 | 2.44 | -0.09 | 0.01 | 0.00 | 0.00 | 0.00 | 1.693 | 0.001 | 0.06 | 6.6 |
| 4.8 | 2.63 | 4.16 | 2.51 | -0.08 | 0.08 | 0.01 | 0.01 | -0.03 | 1.760 | 0.010 | 0.49 | 7.5 |
| 4.9 | 2.66 | 5.01 | 2.55 | -0.01 | 0.22 | 0.12 | 0.04 | -0.08 | 1.847 | 0.034 | 1.69 | 8.6 |
| 5.0 | 2.62 | 6.94 | 2.59 | 0.06 | 0.23 | 1.65 | 0.05 | -0.02 | 2.019 | 0.160 | 8.12 | 10.7 |
| 5.1 | 2.60 | 5.02 | 2.61 | 0.02 | 0.21 | 6.77 | 0.07 | 0.05 | 1.943 | 0.605 | 31.28 | 13.4 |
| 5.2 | 2.64 | -0.92 | 2.64 | -0.03 | 0.11 | 4.46 | 0.05 | 0.03 | 1.336 | 0.576 | 30.37 | 15.3 |
| 5.3 | 2.79 | 0.49 | 2.74 | -0.03 | 0.07 | 0.61 | 0.07 | 0.00 | 1.419 | 0.088 | 4.73 | 6.0 |
| 5.4 | 2.94 | 2.36 | 2.78 | -0.02 | 0.19 | 1.05 | 0.20 | -0.01 | 1.649 | 0.146 | 7.98 | 6.6 |
| 5.5 | 2.88 | 1.85 | 2.71 | -0.01 | 0.30 | 2.05 | 0.23 | -0.01 | 1.598 | 0.268 | 14.95 | 7.8 |
| 5.6 | 2.91 | 1.16 | 2.74 | -0.01 | 0.21 | 1.57 | 0.17 | -0.01 | 1.521 | 0.213 | 12.11 | 7.1 |
| 5.7 | 3.07 | 1.08 | 2.86 | -0.01 | 0.20 | 0.91 | 0.20 | 0.01 | 1.534 | 0.143 | 8.27 | 6.0 |
| 5.8 | 3.22 | 1.42 | 2.88 | -0.07 | 0.24 | 0.48 | 0.39 | 0.03 | 1.587 | 0.117 | 6.89 | 5.6 |
| 5.9 | 3.47 | 1.71 | 2.71 | -0.16 | 0.33 | 0.36 | 0.39 | -0.07 | 1.626 | 0.110 | 6.61 | 5.9 |
| 6.0 | 3.74 | 2.00 | 2.81 | -0.09 | 0.64 | 0.25 | 0.28 | -0.24 | 1.692 | 0.116 | 7.04 | 6.7 |
| 6.1 | 3.93 | 2.30 | 2.96 | 0.09 | 1.13 | 0.30 | 0.42 | -0.27 | 1.759 | 0.176 | 10.90 | 7.9 |
| 6.2 | 3.71 | 2.65 | 2.89 | 0.18 | 2.05 | 0.34 | 0.65 | -0.23 | 1.779 | 0.285 | 17.91 | 8.9 |
| 6.3 | 2.56 | 3.24 | 2.66 | 0.43 | 2.38 | 1.03 | 0.69 | -0.22 | 1.725 | 0.397 | 25.34 | 9.6 |
| 6.4 | 1.97 | 2.26 | 2.59 | 0.59 | 1.72 | 2.15 | 0.58 | 0.31 | 1.579 | 0.469 | 30.44 | 8.2 |
| 6.5 | 1.79 | 1.36 | 2.51 | 0.00 | 1.27 | 1.16 | 0.53 | 0.61 | 1.416 | 0.348 | 22.94 | 5.9 |
| 6.6 | 2.01 | 1.94 | 2.56 | -0.34 | 0.55 | 0.82 | 0.29 | 0.22 | 1.485 | 0.187 | 12.48 | 4.7 |
| 6.7 | 2.93 | 1.88 | 2.89 | -0.32 | 0.46 | 1.04 | 0.25 | -0.08 | 1.611 | 0.181 | 12.30 | 6.4 |
| 6.8 | 3.41 | 2.03 | 3.11 | -0.04 | 1.59 | 1.05 | 0.62 | -0.49 | 1.717 | 0.316 | 21.80 | 8.5 |
| 6.9 | 2.33 | 1.43 | 2.84 | 0.70 | 2.35 | 1.58 | 0.96 | -0.10 | 1.572 | 0.518 | 36.22 | 9.5 |
| 7.0 | 1.33 | 0.86 | 2.49 | 0.20 | 1.92 | 0.64 | 0.93 | 0.69 | 1.324 | 0.439 | 31.13 | 6.1 |
| 7.1 | 1.18 | 1.35 | 2.34 | -0.34 | 0.88 | 0.15 | 0.69 | 0.30 | 1.294 | 0.222 | 15.95 | 3.5 |
| 7.2 | 1.74 | 1.65 | 2.36 | -0.26 | 0.51 | 0.10 | 0.46 | 0.03 | 1.391 | 0.127 | 9.28 | 3.1 |
| 7.3 | 2.10 | 1.87 | 2.58 | -0.18 | 0.55 | 0.08 | 0.33 | -0.10 | 1.482 | 0.109 | 8.03 | 4.0 |
| 7.4 | 2.32 | 2.05 | 2.73 | -0.04 | 0.81 | 0.14 | 0.46 | -0.18 | 1.546 | 0.152 | 11.40 | 5.1 |
| 7.5 | 2.10 | 2.17 | 2.65 | 0.16 | 1.10 | 0.24 | 0.54 | -0.12 | 1.532 | 0.205 | 15.59 | 5.4 |
| 7.6 | 1.85 | 2.20 | 2.62 | 0.20 | 0.97 | 0.37 | 0.42 | 0.11 | 1.504 | 0.196 | 15.07 | 4.9 |
| 7.7 | 1.78 | 2.12 | 2.72 | 0.02 | 0.86 | 0.39 | 0.35 | 0.28 | 1.497 | 0.178 | 13.92 | 4.7 |
| 7.8 | 1.70 | 2.17 | 2.83 | -0.19 | 0.61 | 0.27 | 0.30 | 0.15 | 1.500 | 0.131 | 10.35 | 4.5 |
| 7.9 | 1.89 | 2.47 | 3.03 | -0.18 | 0.39 | 0.29 | 0.28 | 0.00 | 1.573 | 0.103 | 8.22 | 5.1 |
| 8.0 | 2.12 | 2.56 | 3.22 | -0.10 | 0.41 | 0.74 | 0.40 | -0.07 | 1.630 | 0.158 | 12.79 | 6.1 |
| 8.1 | 2.18 | 2.15 | 3.37 | -0.05 | 0.53 | 1.01 | 0.50 | -0.01 | 1.616 | 0.211 | 17.35 | 6.3 |
| 8.2 | 2.12 | 1.70 | 3.61 | -0.10 | 0.53 | 0.78 | 0.75 | -0.07 | 1.589 | 0.216 | 17.93 | 5.9 |
| 8.3 | 2.16 | 1.74 | 3.54 | 0.02 | 0.46 | 0.34 | 1.22 | -0.07 | 1.588 | 0.212 | 17.86 | 5.7 |
| 8.4 | 2.23 | 1.94 | 3.26 | -0.03 | 0.42 | 0.20 | 1.34 | -0.01 | 1.588 | 0.205 | 17.49 | 5.8 |
| 8.5 | 2.32 | 2.10 | 3.07 | -0.01 | 0.40 | 0.16 | 1.36 | 0.00 | 1.593 | 0.201 | 17.31 | 5.9 |
| 8.6 | 2.48 | 2.21 | 3.14 | -0.20 | 0.38 | 0.17 | 1.01 | 0.00 | 1.624 | 0.161 | 14.00 | 6.0 |
| 8.7 | 2.68 | 2.30 | 3.83 | -0.15 | 0.56 | 0.18 | 1.32 | -0.36 | 1.724 | 0.199 | 17.56 | 7.5 |
| 8.8 | 2.65 | 2.41 | 3.81 | 0.36 | 0.81 | 0.20 | 2.34 | -0.32 | 1.749 | 0.319 | 28.45 | 8.8 |
| 8.9 | 2.50 | 2.50 | 2.91 | 0.33 | 0.97 | 0.30 | 3.10 | 0.20 | 1.680 | 0.433 | 39.07 | 9.3 |
| 9.0 | 2.29 | 2.47 | 1.69 | 0.00 | 0.97 | 0.41 | 2.86 | 0.20 | 1.536 | 0.460 | 41.95 | 8.9 |
| 9.1 | 2.15 | 2.41 | 1.22 | -0.11 | 0.82 | 0.37 | 1.87 | 0.09 | 1.433 | 0.356 | 32.80 | 6.8 |
| 9.2 | 2.24 | 2.51 | 1.60 | -0.05 | 0.66 | 0.32 | 1.33 | -0.11 | 1.477 | 0.260 | 24.23 | 5.5 |
| 9.3 | 2.34 | 2.57 | 1.74 | 0.08 | 0.66 | 0.39 | 1.29 | 0.01 | 1.513 | 0.259 | 24.40 | 5.7 |
| 9.4 | 2.37 | 2.57 | 1.75 | -0.03 | 0.70 | 0.45 | 1.16 | -0.02 | 1.514 | 0.254 | 24.20 | 5.6 |
| 9.5 | 2.41 | 2.53 | 1.82 | 0.10 | 0.74 | 0.43 | 0.98 | -0.01 | 1.519 | 0.235 | 22.64 | 5.3 |
| 9.6 | 2.33 | 2.61 | 2.01 | -0.02 | 0.77 | 0.38 | 0.83 | 0.10 | 1.538 | 0.214 | 20.87 | 5.3 |
| 9.7 | 2.31 | 2.69 | 2.22 | -0.06 | 0.68 | 0.42 | 0.92 | -0.08 | 1.566 | 0.215 | 21.12 | 5.7 |
| 9.8 | 2.38 | 2.72 | 2.19 | 0.13 | 0.62 | 0.44 | 1.00 | -0.04 | 1.574 | 0.219 | 21.71 | 5.8 |
| 9.9 | 2.45 | 2.78 | 2.18 | 0.05 | 0.57 | 0.45 | 0.88 | 0.12 | 1.584 | 0.200 | 20.12 | 5.8 |
| 10.0 | 2.62 | 2.85 | 2.50 | -0.06 | 0.57 | 0.49 | 0.85 | 0.06 | 1.641 | 0.194 | 19.68 | 6.5 |
| 10.1 | 2.68 | 2.89 | 2.46 | -0.06 | 0.71 | 0.54 | 1.28 | -0.02 | 1.656 | 0.254 | 26.02 | 7.1 |
| 10.2 | 2.69 | 2.94 | 2.20 | 0.00 | 0.74 | 0.53 | 1.06 | -0.05 | 1.634 | 0.238 | 24.58 | 6.7 |
| 10.3 | 2.75 | 3.06 | 2.45 | 0.03 | 0.80 | 0.58 | 1.03 | -0.06 | 1.677 | 0.240 | 25.09 | 7.2 |
| 10.4 | 2.75 | 3.15 | 2.43 | 0.12 | 0.85 | 0.64 | 1.20 | -0.04 | 1.687 | 0.266 | 28.05 | 7.6 |
| 10.5 | 2.79 | 3.29 | 2.32 | 0.12 | 0.89 | 0.75 | 1.21 | 0.12 | 1.696 | 0.280 | 29.79 | 7.8 |
| 10.6 | 2.83 | 3.37 | 2.28 | -0.03 | 0.91 | 0.95 | 1.07 | 0.13 | 1.705 | 0.286 | 30.71 | 7.9 |
| 10.7 | 2.93 | 3.34 | 2.44 | -0.06 | 0.96 | 1.14 | 1.00 | 0.07 | 1.730 | 0.298 | 32.36 | 8.2 |
| 10.8 | 2.99 | 3.28 | 2.57 | -0.07 | 1.11 | 1.22 | 1.04 | 0.03 | 1.747 | 0.321 | 35.17 | 8.6 |
| 10.9 | 2.99 | 3.34 | 2.67 | -0.05 | 1.21 | 1.29 | 1.13 | 0.00 | 1.766 | 0.343 | 37.85 | 9.1 |
| 11.0 | 3.04 | 3.38 | 2.73 | -0.05 | 1.29 | 1.48 | 1.22 | 0.01 | 1.786 | 0.372 | 41.53 | 9.6 |
| 11.1 | 3.08 | 3.33 | 2.84 | -0.09 | 1.49 | 1.69 | 1.31 | -0.02 | 1.805 | 0.415 | 46.69 | 10.2 |
| 11.2 | 2.97 | 3.19 | 2.90 | -0.06 | 1.68 | 1.87 | 1.53 | -0.08 | 1.801 | 0.471 | 53.41 | 10.7 |
| 11.3 | 2.86 | 3.03 | 2.86 | -0.02 | 1.71 | 1.93 | 1.68 | -0.07 | 1.779 | 0.499 | 57.14 | 10.7 |
| 11.4 | 2.88 | 2.96 | 2.86 | -0.04 | 1.77 | 1.99 | 1.86 | -0.08 | 1.783 | 0.525 | 60.70 | 11.1 |
| 11.5 | 2.85 | 2.83 | 2.79 | -0.02 | 1.95 | 2.05 | 2.06 | -0.15 | 1.774 | 0.569 | 66.29 | 11.5 |
| 11.6 | 2.74 | 2.75 | 2.66 | 0.07 | 2.14 | 2.02 | 2.26 | -0.16 | 1.757 | 0.609 | 71.55 | 11.9 |
| 11.7 | 2.46 | 2.80 | 2.43 | 0.14 | 2.23 | 2.05 | 2.43 | -0.11 | 1.728 | 0.647 | 76.78 | 12.2 |
| 11.8 | 2.30 | 2.74 | 2.16 | 0.17 | 2.13 | 2.21 | 2.46 | -0.05 | 1.688 | 0.671 | 80.27 | 12.1 |
| 11.9 | 2.27 | 2.63 | 1.93 | 0.16 | 2.05 | 2.27 | 2.40 | 0.03 | 1.654 | 0.678 | 81.74 | 11.9 |
| 12.0 | 2.31 | 2.55 | 1.83 | 0.10 | 2.09 | 2.33 | 2.28 | 0.04 | 1.641 | 0.681 | 82.80 | 11.9 |
| 12.1 | 2.20 | 2.47 | 1.73 | 0.10 | 2.23 | 2.40 | 2.27 | 0.01 | 1.624 | 0.708 | 86.86 | 12.2 |
| 12.2 | 2.03 | 2.36 | 1.63 | 0.14 | 2.21 | 2.47 | 2.15 | 0.02 | 1.587 | 0.716 | 88.58 | 12.0 |
| 12.3 | 1.97 | 2.26 | 1.63 | 0.18 | 2.15 | 2.48 | 2.09 | 0.09 | 1.569 | 0.714 | 89.05 | 11.8 |
| 12.4 | 1.94 | 2.21 | 1.60 | 0.10 | 2.15 | 2.56 | 2.05 | 0.20 | 1.561 | 0.722 | 90.74 | 11.8 |
| 12.5 | 1.89 | 2.03 | 1.63 | -0.02 | 2.16 | 2.66 | 2.04 | 0.15 | 1.548 | 0.739 | 93.63 | 12.0 |
| 12.6 | 1.82 | 1.86 | 1.58 | -0.03 | 2.20 | 2.66 | 2.10 | 0.09 | 1.527 | 0.759 | 96.97 | 12.2 |
| 12.7 | 1.76 | 1.72 | 1.53 | -0.03 | 2.17 | 2.63 | 2.07 | 0.05 | 1.501 | 0.764 | 98.41 | 12.2 |
| 12.8 | 1.72 | 1.61 | 1.56 | 0.00 | 2.21 | 2.63 | 2.14 | 0.03 | 1.495 | 0.778 | 100.91 | 12.4 |
| 12.9 | 1.61 | 1.46 | 1.42 | 0.01 | 2.26 | 2.60 | 2.30 | 0.02 | 1.469 | 0.812 | 106.23 | 13.0 |
| 13.0 | 1.51 | 1.37 | 1.15 | 0.06 | 2.22 | 2.57 | 2.27 | 0.01 | 1.423 | 0.826 | 108.79 | 13.2 |
| 13.1 | 1.49 | 1.20 | 1.07 | 0.10 | 2.22 | 2.54 | 2.13 | 0.08 | 1.391 | 0.826 | 109.69 | 13.1 |
| 13.2 | 1.37 | 1.10 | 0.95 | 0.04 | 2.30 | 2.43 | 2.12 | 0.12 | 1.359 | 0.840 | 112.37 | 13.4 |
| 13.3 | 1.17 | 1.04 | 0.81 | 0.02 | 2.26 | 2.40 | 1.95 | 0.10 | 1.310 | 0.841 | 113.41 | 13.3 |
| 13.4 | 1.06 | 0.90 | 0.85 | 0.04 | 2.11 | 2.34 | 1.82 | 0.12 | 1.271 | 0.823 | 111.84 | 12.9 |
| 13.5 | 1.08 | 0.80 | 0.80 | 0.00 | 2.02 | 2.24 | 1.82 | 0.16 | 1.248 | 0.813 | 111.28 | 12.7 |
| 13.6 | 1.09 | 0.71 | 0.71 | -0.06 | 2.04 | 2.16 | 1.69 | 0.16 | 1.218 | 0.805 | 110.96 | 12.5 |
| 13.7 | 1.00 | 0.60 | 0.74 | -0.10 | 2.12 | 2.05 | 1.55 | 0.11 | 1.193 | 0.800 | 111.07 | 12.5 |
| 13.8 | 0.77 | 0.54 | 0.78 | -0.09 | 2.14 | 1.86 | 1.51 | 0.08 | 1.154 | 0.796 | 111.39 | 12.5 |
| 13.9 | 0.52 | 0.60 | 0.78 | -0.11 | 1.94 | 1.73 | 1.47 | 0.07 | 1.110 | 0.773 | 108.86 | 12.1 |
| 14.0 | 0.51 | 0.58 | 0.79 | -0.10 | 1.65 | 1.69 | 1.45 | 0.02 | 1.082 | 0.738 | 104.78 | 11.4 |
| 14.1 | 0.59 | 0.56 | 0.73 | -0.07 | 1.54 | 1.58 | 1.43 | 0.02 | 1.064 | 0.713 | 101.88 | 10.8 |
| 14.5 | 0.69 | 0.59 | 0.74 | -0.01 | 1.11 | 1.18 | 1.13 | 0.02 | 1.000 | 0.570 | 83.78 | 7.5 |
| 15.0 | 0.92 | 0.88 | 0.78 | -0.06 | 1.02 | 0.93 | 0.89 | 0.03 | 1.034 | 0.457 | 69.48 | 4.9 |
| 15.5 | 1.01 | 1.04 | 1.01 | -0.01 | 0.92 | 0.85 | 0.71 | -0.04 | 1.079 | 0.381 | 59.93 | 3.4 |
| 16.0 | 1.09 | 1.10 | 1.15 | -0.01 | 0.84 | 0.91 | 0.72 | -0.02 | 1.116 | 0.368 | 59.72 | 3.3 |
| 16.5 | 1.27 | 1.36 | 1.23 | 0.06 | 0.72 | 0.77 | 0.75 | 0.00 | 1.177 | 0.317 | 53.01 | 2.7 |
| 17.0 | 1.49 | 1.44 | 1.42 | 0.00 | 0.87 | 0.96 | 0.74 | -0.01 | 1.252 | 0.342 | 58.94 | 3.5 |
| 17.5 | 1.46 | 1.48 | 1.39 | -0.01 | 0.98 | 1.12 | 0.80 | -0.02 | 1.260 | 0.382 | 67.81 | 4.1 |
| 18.0 | 1.43 | 1.21 | 1.53 | -0.01 | 1.10 | 1.28 | 0.84 | 0.03 | 1.253 | 0.429 | 78.19 | 4.9 |
| 18.5 | 1.24 | 1.20 | 1.52 | -0.04 | 1.06 | 1.61 | 1.02 | -0.02 | 1.249 | 0.493 | 92.36 | 5.9 |
| 19.0 | 1.31 | 0.95 | 1.41 | -0.02 | 1.08 | 1.13 | 1.14 | 0.00 | 1.199 | 0.465 | 89.54 | 5.2 |
| 19.5 | 1.49 | 1.09 | 1.50 | 0.00 | 1.15 | 1.01 | 1.16 | -0.01 | 1.248 | 0.444 | 87.67 | 5.0 |
| 20.0 | 1.28 | 1.28 | 1.34 | -0.03 | 1.26 | 1.12 | 1.27 | 0.01 | 1.241 | 0.491 | 99.47 | 5.7 |
| 20.5 | 1.31 | 1.23 | 1.37 | -0.04 | 1.50 | 1.21 | 1.26 | -0.04 | 1.257 | 0.527 | 109.41 | 6.4 |
| 21.0 | 1.18 | 0.97 | 1.17 | 0.03 | 1.51 | 1.40 | 1.46 | -0.06 | 1.212 | 0.602 | 128.08 | 7.8 |
| 21.5 | 0.89 | 0.84 | 1.14 | 0.02 | 1.47 | 1.28 | 1.56 | 0.00 | 1.158 | 0.620 | 135.07 | 8.2 |
| 22.0 | 0.72 | 0.94 | 0.92 | 0.06 | 1.39 | 1.37 | 1.37 | 0.01 | 1.115 | 0.617 | 137.67 | 8.2 |
| 22.5 | 0.63 | 0.78 | 0.67 | -0.09 | 1.32 | 1.34 | 1.48 | 0.07 | 1.058 | 0.652 | 148.67 | 9.2 |
| 23.0 | 0.65 | 0.54 | 0.69 | -0.02 | 1.06 | 1.22 | 1.13 | -0.01 | 0.980 | 0.578 | 134.79 | 7.9 |
| 23.5 | 0.65 | 0.51 | 0.74 | 0.00 | 1.05 | 0.98 | 1.18 | 0.01 | 0.968 | 0.552 | 131.45 | 7.4 |
| 24.0 | 0.66 | 0.66 | 0.60 | -0.08 | 1.07 | 1.01 | 1.22 | -0.04 | 0.978 | 0.563 | 136.89 | 7.5 |
| 24.5 | 0.57 | 0.56 | 0.54 | 0.02 | 1.01 | 1.09 | 1.01 | 0.00 | 0.930 | 0.556 | 138.11 | 7.8 |

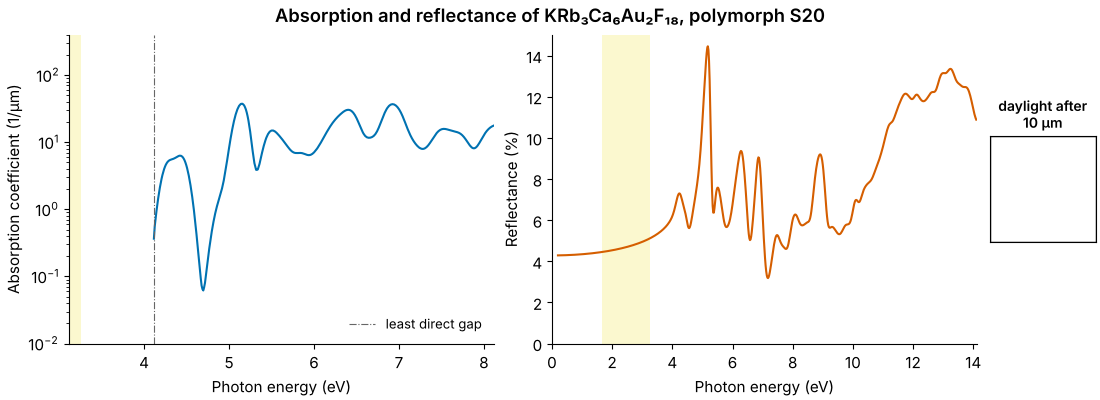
The absorption coefficient of the mean permittivity (left), and the reflectance face on as a mean over polarisations, smoothed by 0.05 eV (middle), moved up by 0.95 eV to HSE06's gap. Yellow marks the visible range. The square is the colour of daylight after 10 µm of the crystal, with no loss to reflection.

Daylight that has passed 10 µm of the crystal has the CIELAB coordinates L* 100, a* 0, b* 0, which is colourless. With no shift it has L* 100, a* 0, b* 0, which is colourless. Daylight and the eye are the CIE's standards, D65 and the observer of 1931. Excitons, which are left out, absorb below the gap, and so could colour it.

These are the most prominent peaks of the mean ε₂ between bands below 14 eV, after smoothing by 0.1 eV. The shares are those of the transitions within 0.25 eV of each, by the shells on which they start and end.

| Energy (eV) | ε₂ | Largest shares |
| --- | --- | --- |
| 4.36 | 0.38 | Au d → Au d 33% and Au d → F p 23% |
| 5.12 | 1.52 | Au d → Au d 28%, Au d → F p 24% and Au d → Au p 11% |
| 6.36 | 1.28 | Au d → Au p 21%, Au d → F p 17% and Au d → Au d 10% |
| 6.90 | 1.26 | Au d → F p 14%, Au d → Au s 13% and Au d → Au d 12% |
| 8.94 | 1.31 | F p → Au d 26%, F p → F p 21% and F p → Au s 9% |
| 12.92 | 2.35 | F p → Ca d 59% and F p → Rb d 8% |

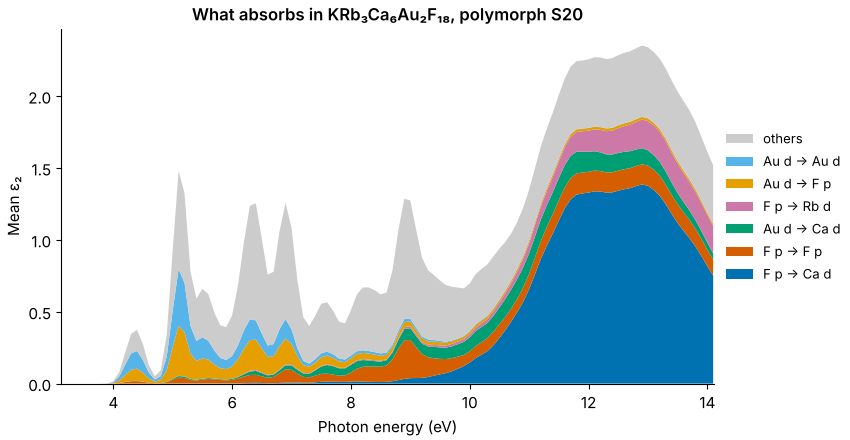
The mean ε₂, moved up by 0.95 eV to HSE06's gap, smoothed by 0.1 eV and split by the shells on which its transitions start and end. The shares are those at the coarser mesh's points, by the states' weights in the atoms' spheres.

#### Energy loss and films

A fast electron loses energy in proportion to −Im(1/ε), which peaks at a plasmon, where ε₁ passes through zero. A peak at which ε₁ stays far from zero comes from transitions between bands, and the main plasmon can lie above the range shown. Local fields, which are left out, move such peaks, and transitions above 30 eV count here only by their static part. The curve is highest near the end of its range, and isn't reliable there, since local fields can damp such a rise strongly and the calculated bands are running out.

A free-standing film of thickness d passes the share |(1 − r²) e^(iδ) / (1 − r² e^(2iδ))|² of the light, with r = (√ε − 1)/(√ε + 1) and δ = 2π √ε d/λ. The table gives it in %, for the mean permittivity.

| Wavelength (nm) | 50 nm | 200 nm | 1000 nm |
| --- | --- | --- | --- |
| 193 | 21.5 | 0.2 | 0.0 |
| 248 | 57.3 | 15.6 | 0.0 |
| 355 | 81.2 | 92.6 | 100.0 |
| 405 | 83.7 | 82.4 | 91.6 |
| 486 | 87.1 | 89.0 | 84.1 |
| 589 | 90.3 | 99.5 | 91.4 |
| 656 | 91.8 | 99.3 | 88.2 |
| 1064 | 96.5 | 84.7 | 97.2 |
| 1550 | 98.3 | 85.6 | 99.8 |
| 2500 | 99.3 | 91.7 | 93.0 |

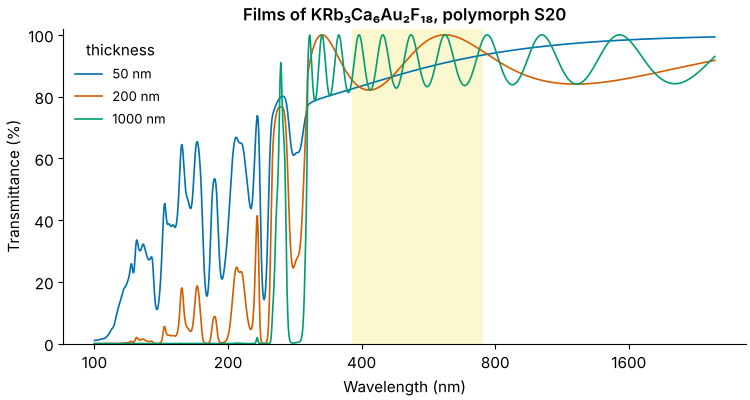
The transmittance of free-standing films of fine grains, with their interference fringes, moved up by 0.95 eV to HSE06's gap. Yellow marks the visible range.

#### Refractive index

Under the gap the principal indices are the roots of the tensor's eigenvalues, and the birefringence is the greatest less the least. The lattice's part, which lowers the index in the infrared, is left out.

| Wavelength (nm) | Least | Middle | Greatest | Mean | Birefringence |
| --- | --- | --- | --- | --- | --- |
| 355 | 1.553 | 1.604 | 1.641 | 1.599 | 0.087 |
| 405 | 1.537 | 1.576 | 1.610 | 1.574 | 0.073 |
| 486 | 1.524 | 1.556 | 1.586 | 1.555 | 0.062 |
| 589 | 1.515 | 1.544 | 1.571 | 1.543 | 0.056 |
| 656 | 1.512 | 1.539 | 1.565 | 1.539 | 0.053 |
| 1064 | 1.504 | 1.529 | 1.552 | 1.528 | 0.048 |
| 1550 | 1.501 | 1.525 | 1.548 | 1.525 | 0.046 |
| 2500 | 1.500 | 1.524 | 1.546 | 1.523 | 0.046 |
| 5000 | 1.499 | 1.523 | 1.545 | 1.522 | 0.045 |

The Abbe number is (n₅₈₉ − 1)/(n₄₈₆ − n₆₅₆) = 0.5433/0.01633 = 33. Infrared phonons and excitons, which are missing, would both lower it.

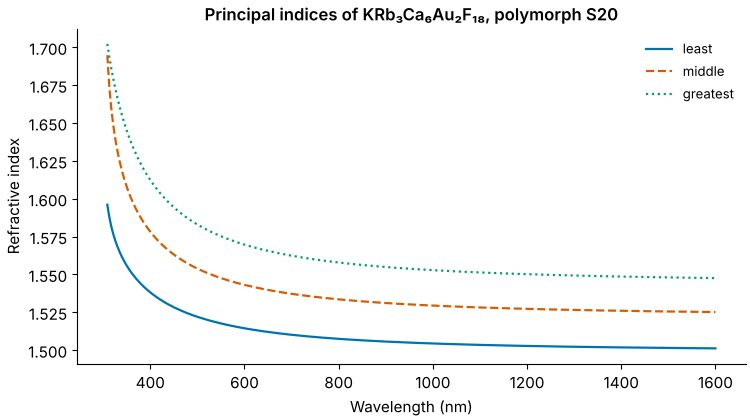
The three principal refractive indices where the crystal doesn't absorb by direct transitions, moved up by 0.95 eV to HSE06's gap. The lattice's part is left out.

Up to 3.09 eV the mean permittivity fits Sellmeier's form n² = 1.8376 + 0.4795 λ²/(λ² − 0.04149), with λ in µm, and misses by 1.4e-04 as a root mean square. From it come the group index, n − λ dn/dλ, and the dispersion of the group velocity, λ³/(2πc²) d²n/dλ². The lattice's part, which turns the dispersion negative in the infrared, is left out.

| Wavelength (nm) | Index | Group index | Dispersion (fs²/mm) |
| --- | --- | --- | --- |
| 405 | 1.575 | 1.713 | 422 |
| 486 | 1.555 | 1.635 | 261 |
| 589 | 1.543 | 1.591 | 176 |
| 656 | 1.539 | 1.576 | 145 |
| 1064 | 1.528 | 1.541 | 73 |
| 1550 | 1.525 | 1.531 | 47 |
| 2500 | 1.523 | 1.525 | 28 |

#### Excitons

The gap is indirect, so this is the exciton between the two band edges, and not the one that light makes directly. The band structure's run gave the edges' curvatures along x, y and z, as inverse masses in units of the free electron's: 0.031, 0.672, 0.000 for holes and 0.115, 0.357, 0.063 for electrons. Their means are 0.234 and 0.178, so the reduced mass is μ = 1/(0.234 + 0.178) = 2.423. With the electronic permittivity ε = 2.32, the hydrogen model binds an exciton by 13.606 eV × μ/ε² = 6142 meV, at a radius of 0.529 Å × ε/μ = 0.5 Å. That radius is under 8 Å, the least at which the model is trusted here, so the number only says that the exciton is tightly bound.

#### Error bars

Each value was found again from the coarser mesh's spectrum, and with the gap raised by its own error bar. Its error bar is the root of the sum of the two changes' squares. That covers the sampling of the Brillouin zone alone, and not along a₃, where both meshes have the same count. The last column has each value with r²SCAN+rVV10's own gap, and so shows how much it hangs on the functional. Neither covers excitons, local fields or the lattice's motion.

|  | Finer mesh | Coarser mesh | Gap raised by its error bar | ± | With no shift |
| --- | --- | --- | --- | --- | --- |
| Mean electronic permittivity after the shift | 2.317 | 2.311 | 2.310 | 0.009 | 2.440 |
| Least principal permittivity | 2.248 | 2.248 | 2.241 | 0.006 | 2.352 |
| Greatest principal permittivity | 2.385 | 2.371 | 2.377 | 0.016 | 2.526 |
| Mean index at 589 nm | 1.5433 | 1.5410 | 1.5404 | 0.0037 | 1.5971 |
| Birefringence at 589 nm without local fields | 0.0557 | 0.0502 | 0.0547 | 0.0056 | 0.0763 |
| Abbe number | 33.3 | 33.9 | 34.2 | 1.1 | 18.8 |
| Energy at which absorption first reaches 1 per µm (eV) | 4.149 | 4.141 | 4.210 | 0.062 | 3.214 |
| Absorption 0.5 eV above the least direct gap (1/µm) | 0.44 | 0.32 | 0.45 | 0.12 | 0.34 |
| Absorption 1 eV above the least direct gap (1/µm) | 34.28 | 24.63 | 34.77 | 9.67 | 27.85 |
| Reflectance at 589 nm (%) | 4.57 | 4.53 | 4.53 | 0.05 | 5.29 |

The error bar of HSE06's gaps is the 0.0623 eV between its two meshes, and covers the mesh alone.

#### Limits

The least gap is 0.50 eV under the least direct one, and absorption between the two, which needs a phonon, is left out.

The shift rests on HSE06. Another hybrid can give another gap, which the error bars don't cover.

The exciton's radius is too small for the hydrogen model, so its binding is only a rough size.

Local fields differ between the axes, so they can change the birefringence by far more than its error bar here. A self-consistent response to a field includes them, and this spectrum doesn't.

Gaussians at a few k-points give the absorption just above the edge as separate bumps, and what they spill under the least direct gap is cut from ε₂ but kept in ε₁. So the onset and any thin film's efficiency are rough.

Not in the ±: the shift is matched to the least gap, but HSE06 widens the least direct gap by more than it does that one. HSE06's own least direct gap at its few points is 4.24 eV, against 4.12 after the shift. So the spectrum probably starts about 3% too low, and the values with the shift matched to the direct gap are the likelier for the onset, colour and any solar efficiency.

VASP, HSE06's levels at its least direct gap (eV).

```
 k-point     7 :       0.4286    0.5000    0.0000
  band No.  band energies     occupation
    259       1.2695      2.00000
    260       1.4894      2.00000
    261       5.7263      0.00000
    262       5.7337      0.00000
gap: 5.7263 − 1.4894 = 4.237
```

With the shift matched to that direct gap (the other values and the pictures keep the first shift).





Further known sources of error: the electrons' incomplete convergence; the limited number of empty bands; a numerical error that none of the above covers.

## Carrier masses of KRb3Ca6Au2F18 (S20)

The bands are VASP's, in r²SCAN, with a Hubbard U where the polymorph has one.

The values are those of state S20, which stands for the polymorph.

### The bands

The cell, in Å, is the one relaxed in r²SCAN+rVV10, with 60 atoms. Tensors below are in its Cartesian frame, directions in square brackets are the nearest short multiples of its vectors, within 8°, and k-points are fractions of its reciprocal vectors.

```
    0.0000    -3.5322     0.0000
  -12.0635     0.0000    -0.0072
    0.8612     0.0000   -22.6836
```

The density was found in r²SCAN without spin–orbit coupling, in VASP, with plane waves to 500 eV on a 7×2×2 mesh. rVV10, which serves the forces, is left out.

VASP printed these iterations, with the energy, its change and the residuals:

```
       N       E                     dE             d eps       ncg     rms          rms(c)
DAV:   1    -0.772453823281E+03   -0.77245E+03   -0.14675E+01 17424   0.289E+01    0.116E+01
DAV:   2    -0.772352132323E+03    0.10169E+00   -0.43708E+00 16840   0.117E+01    0.904E+00
DAV:   3    -0.772281091171E+03    0.71041E-01   -0.52644E-01 18936   0.396E+00    0.679E+00
DAV:   4    -0.772206229320E+03    0.74862E-01   -0.16985E-01 18504   0.403E+00    0.157E+00
DAV:   5    -0.772203948733E+03    0.22806E-02   -0.12495E-01 18040   0.164E+00    0.711E-01
DAV:   6    -0.772196166033E+03    0.77827E-02   -0.27677E-02 18104   0.809E-01    0.444E-01
DAV:   7    -0.772192016932E+03    0.41491E-02   -0.56910E-03 17464   0.622E-01    0.271E-01
DAV:   8    -0.772190388094E+03    0.16288E-02   -0.52161E-03 17760   0.426E-01    0.266E-01
DAV:   9    -0.772189103862E+03    0.12842E-02   -0.12975E-03 14800   0.342E-01    0.169E-01
DAV:  10    -0.772188036599E+03    0.10673E-02   -0.23777E-03 16496   0.336E-01    0.765E-02
DAV:  11    -0.772188044227E+03   -0.76283E-05   -0.18831E-03 15704   0.179E-01    0.704E-02
DAV:  12    -0.772188048598E+03   -0.43710E-05   -0.16061E-04  7840   0.796E-02    0.726E-02
DAV:  13    -0.772188026744E+03    0.21854E-04   -0.48819E-05  7472   0.784E-02    0.458E-02
DAV:  14    -0.772188015226E+03    0.11517E-04   -0.78293E-05  7792   0.662E-02
   1 F= -.77218802E+03 E0= -.77218802E+03  d E =-.217003E-58
```

Transport needs the bands' slopes within a few kT of each edge, which a uniform mesh smooths over where a valley is narrow. So the levels were found on a 12×4×2 mesh, and its spacing was then halved, up to three times, wherever a band bends sharply near an edge. That gave 72 distinct k-points, 42 of them on the uniform mesh. 4 valence and 4 conduction bands come within 1.2 eV of the edges, and BoltzTraP2 fitted each by a Fourier series that reaches 89 Å in real space. The density, the levels and the fit took 18329 s on 16 CPUs (AMD EPYC).

These are the levels in eV that VASP returned at those k-points, beginning with the nearest to either edge. V1 is the highest valence level and C1 the lowest conduction level.

| k | V3 | V2 | V1 | C1 | C2 | C3 |
| --- | --- | --- | --- | --- | --- | --- |
| (0.5, 0.5, 0.5) | 1.3335 | 1.8395 | 2.0468 | 5.5886 | 5.6181 | 6.0437 |
| (0.5, 0.5, 0.25) | 1.3335 | 1.8395 | 2.0468 | 5.5886 | 5.6181 | 6.0437 |
| (0.5, 0.5, 0) | 1.3335 | 1.8396 | 2.0467 | 5.5886 | 5.6181 | 6.0437 |
| (0, 0, 0) | 0.8070 | 1.2138 | 1.4857 | 4.6789 | 4.7984 | 5.3686 |
| (0.5, 0.375, 0) | 1.3336 | 1.8391 | 2.0462 | 5.5879 | 5.6180 | 6.0430 |
| (0.5, 0.375, 0.25) | 1.3336 | 1.8390 | 2.0462 | 5.5879 | 5.6180 | 6.0430 |
| (0.5, 0.375, 0.5) | 1.3336 | 1.8390 | 2.0462 | 5.5879 | 5.6180 | 6.0430 |
| (0.5, 0.375, −0.25) | 1.3336 | 1.8390 | 2.0462 | 5.5879 | 5.6180 | 6.0430 |
| (0.5, 0.25, −0.25) | 1.3338 | 1.8379 | 2.0449 | 5.5863 | 5.6176 | 6.0414 |
| (0, 0, 0.5) | 0.8071 | 1.2138 | 1.4857 | 4.6807 | 4.7964 | 5.3691 |
| (0.5, 0.25, 0) | 1.3338 | 1.8378 | 2.0448 | 5.5862 | 5.6176 | 6.0413 |
| (0.5, 0.25, 0.5) | 1.3337 | 1.8378 | 2.0448 | 5.5863 | 5.6176 | 6.0413 |
| (0.5, 0.25, 0.25) | 1.3338 | 1.8378 | 2.0448 | 5.5863 | 5.6176 | 6.0413 |
| (0.5, 0.125, 0) | 1.3339 | 1.8366 | 2.0435 | 5.5846 | 5.6173 | 6.0397 |
| (0.5, 0.125, 0.25) | 1.3339 | 1.8366 | 2.0435 | 5.5846 | 5.6173 | 6.0397 |
| (0.5, 0.125, −0.25) | 1.3339 | 1.8366 | 2.0435 | 5.5846 | 5.6173 | 6.0398 |
| (0.5, 0.125, 0.5) | 1.3339 | 1.8366 | 2.0434 | 5.5846 | 5.6173 | 6.0397 |
| (0.5, 0, 0) | 1.3340 | 1.8361 | 2.0430 | 5.5839 | 5.6172 | 6.0391 |
| (0.5, 0, 0.25) | 1.3340 | 1.8361 | 2.0429 | 5.5839 | 5.6172 | 6.0391 |
| (0.5, 0, 0.5) | 1.3340 | 1.8361 | 2.0428 | 5.5839 | 5.6172 | 6.0391 |
| (0, 0.25, 0) | 0.8064 | 1.2140 | 1.4832 | 4.6844 | 4.8050 | 5.3461 |
| (0, 0.25, 0.5) | 0.8064 | 1.2139 | 1.4832 | 4.6858 | 4.8035 | 5.3465 |
| (0, 0.5, 0) | 0.8058 | 1.2140 | 1.4807 | 4.6902 | 4.8119 | 5.3240 |
| (0, 0.5, 0.5) | 0.8059 | 1.2141 | 1.4808 | 4.6912 | 4.8111 | 5.3245 |
| (0.458, 0.5, 0.5) | 1.2751 | 1.8130 | 2.0243 | 5.4818 | 5.4927 | 6.2620 |
| (0.458, 0.5, 0) | 1.2751 | 1.8131 | 2.0242 | 5.4818 | 5.4927 | 6.2620 |
| (0.458, 0.5, 0.25) | 1.2751 | 1.8130 | 2.0242 | 5.4818 | 5.4927 | 6.2620 |
| (0.458, 0.375, 0.5) | 1.2751 | 1.8125 | 2.0237 | 5.4814 | 5.4920 | 6.2619 |
| (0.458, 0.375, 0) | 1.2751 | 1.8126 | 2.0236 | 5.4814 | 5.4920 | 6.2619 |
| (0.458, 0.375, 0.25) | 1.2751 | 1.8125 | 2.0236 | 5.4814 | 5.4920 | 6.2619 |
| (0.458, 0.375, −0.25) | 1.2751 | 1.8125 | 2.0236 | 5.4814 | 5.4920 | 6.2619 |
| (0.458, 0.25, −0.25) | 1.2753 | 1.8114 | 2.0223 | 5.4804 | 5.4902 | 6.2617 |
| (0.458, 0.25, 0) | 1.2752 | 1.8113 | 2.0222 | 5.4804 | 5.4902 | 6.2616 |
| (0.458, 0.25, 0.25) | 1.2752 | 1.8113 | 2.0222 | 5.4804 | 5.4902 | 6.2616 |
| (0.458, 0.25, 0.5) | 1.2752 | 1.8113 | 2.0222 | 5.4804 | 5.4901 | 6.2616 |
| (0.458, 0.125, 0) | 1.2754 | 1.8100 | 2.0209 | 5.4794 | 5.4884 | 6.2613 |
| (0.458, 0.125, 0.25) | 1.2754 | 1.8101 | 2.0209 | 5.4794 | 5.4884 | 6.2614 |
| (0.458, 0.125, 0.5) | 1.2754 | 1.8101 | 2.0209 | 5.4794 | 5.4884 | 6.2614 |
| (0.458, 0.125, −0.25) | 1.2754 | 1.8101 | 2.0209 | 5.4794 | 5.4884 | 6.2614 |
| (0.458, 0, 0) | 1.2754 | 1.8095 | 2.0204 | 5.4790 | 5.4877 | 6.2613 |
| (0.458, 0, 0.25) | 1.2754 | 1.8096 | 2.0203 | 5.4790 | 5.4876 | 6.2612 |
| (0.458, 0, 0.5) | 1.2754 | 1.8096 | 2.0203 | 5.4790 | 5.4877 | 6.2613 |
| (0.083, 0, 0) | 0.8076 | 1.2298 | 1.5016 | 4.7072 | 4.8241 | 5.3992 |
| (0.083, 0, 0.5) | 0.8076 | 1.2298 | 1.5016 | 4.7085 | 4.8226 | 5.3996 |
| (0.083, 0.25, 0) | 0.8068 | 1.2300 | 1.4999 | 4.7123 | 4.8303 | 5.3780 |
| (0.083, 0.25, 0.5) | 0.8069 | 1.2300 | 1.4999 | 4.7133 | 4.8291 | 5.3784 |
| (0.083, 0.5, 0) | 0.8062 | 1.2303 | 1.4982 | 4.7176 | 4.8367 | 5.3571 |
| (0.083, 0.5, 0.5) | 0.8062 | 1.2303 | 1.4982 | 4.7182 | 4.8360 | 5.3575 |
| (0.417, 0.5, 0.5) | 1.1135 | 1.7410 | 1.9630 | 5.3023 | 5.3474 | 6.2820 |
| (0.417, 0.5, 0) | 1.1135 | 1.7411 | 1.9629 | 5.3023 | 5.3474 | 6.2820 |
| (0.417, 0.25, 0) | 1.1135 | 1.7392 | 1.9610 | 5.3003 | 5.3446 | 6.2917 |
| (0.417, 0.25, 0.5) | 1.1135 | 1.7393 | 1.9610 | 5.3003 | 5.3446 | 6.2918 |
| (0.417, 0, 0) | 1.1134 | 1.7374 | 1.9590 | 5.2983 | 5.3419 | 6.3015 |
| (0.417, 0, 0.5) | 1.1134 | 1.7376 | 1.9590 | 5.2983 | 5.3419 | 6.3016 |
| (0.167, 0, 0) | 0.8081 | 1.2797 | 1.5510 | 4.7839 | 4.8937 | 5.4879 |
| (0.167, 0, 0.5) | 0.8081 | 1.2797 | 1.5510 | 4.7845 | 4.8931 | 5.4881 |
| (0.167, 0.25, 0) | 0.8074 | 1.2804 | 1.5510 | 4.7881 | 4.8989 | 5.4702 |
| (0.167, 0.25, 0.5) | 0.8074 | 1.2804 | 1.5510 | 4.7885 | 4.8984 | 5.4704 |
| (0.167, 0.5, 0) | 0.8067 | 1.2812 | 1.5509 | 4.7924 | 4.9043 | 5.4525 |
| (0.167, 0.5, 0.5) | 0.8067 | 1.2811 | 1.5510 | 4.7926 | 4.9038 | 5.4527 |
| (0.25, 0, 0) | 0.8080 | 1.3749 | 1.6419 | 4.8964 | 4.9953 | 5.6394 |
| (0.25, 0, 0.5) | 0.8079 | 1.3749 | 1.6419 | 4.8965 | 4.9950 | 5.6395 |
| (0.25, 0.25, 0) | 0.8072 | 1.3763 | 1.6434 | 4.8997 | 4.9993 | 5.6257 |
| (0.25, 0.25, 0.5) | 0.8072 | 1.3763 | 1.6433 | 4.8998 | 4.9991 | 5.6257 |
| (0.25, 0.5, 0) | 0.8065 | 1.3776 | 1.6447 | 4.9031 | 5.0033 | 5.6119 |
| (0.25, 0.5, 0.5) | 0.8065 | 1.3776 | 1.6447 | 4.9032 | 5.0032 | 5.6120 |
| (0.333, 0.5, 0) | 0.8071 | 1.5403 | 1.7909 | 5.0567 | 5.1380 | 5.8667 |
| (0.333, 0.5, 0.5) | 0.8071 | 1.5403 | 1.7909 | 5.0566 | 5.1380 | 5.8667 |
| (0.333, 0.25, 0) | 0.8075 | 1.5385 | 1.7889 | 5.0539 | 5.1347 | 5.8775 |
| (0.333, 0.25, 0.5) | 0.8075 | 1.5385 | 1.7889 | 5.0539 | 5.1346 | 5.8775 |
| (0.333, 0, 0) | 0.8080 | 1.5368 | 1.7870 | 5.0511 | 5.1315 | 5.8883 |
| (0.333, 0, 0.5) | 0.8080 | 1.5368 | 1.7869 | 5.0512 | 5.1314 | 5.8884 |

BoltzTraP2 returned 2.0467 eV for the valence band's top and 4.6789 eV for the conduction band's bottom. Their difference is a gap of 2.632 eV, against 2.675 eV in the run that relaxed the cell, which had rVV10 and other settings. A semilocal gap is too narrow, and a hybrid functional widens it by mixing in exact exchange. In separate runs in our DFT code, the dielectric-dependent hybrid of r²SCAN made this state's gap 3.403 eV wider than r²SCAN did, so for transport the two sides were moved that much further apart. That matters only for carriers that heat excites across it, and leaves the masses as they are.

A series can swing between its points, so 40 further k-points beside the edges were calculated and kept out of the fit:

| k | V1 calculated | V1 fitted | C1 calculated | C1 fitted |
| --- | --- | --- | --- | --- |
| (−0.002, 0.011, 0.035) | 1.4857 | 1.4857 | 4.6790 | 4.6790 |
| (0.013, −0.028, 0.026) | 1.4860 | 1.4860 | 4.6797 | 4.6797 |
| (0.008, 0.071, −0.095) | 1.4856 | 1.4856 | 4.6799 | 4.6799 |
| (0.034, −0.057, −0.176) | 1.4882 | 1.4882 | 4.6846 | 4.6845 |
| (−0.002, 0.011, −0.464) | 1.4857 | 1.4857 | 4.6808 | 4.6807 |
| (0.013, −0.028, −0.474) | 1.4861 | 1.4860 | 4.6815 | 4.6814 |
| (0.008, 0.071, 0.405) | 1.4856 | 1.4856 | 4.6814 | 4.6813 |
| (0.034, −0.057, 0.324) | 1.4882 | 1.4882 | 4.6853 | 4.6852 |
| (−0.002, 0.261, 0.035) | 1.4831 | 1.4830 | 4.6849 | 4.6848 |
| (0.013, 0.222, 0.026) | 1.4841 | 1.4840 | 4.6842 | 4.6841 |
| (0.008, 0.321, −0.095) | 1.4823 | 1.4823 | 4.6872 | 4.6872 |
| (0.034, 0.193, −0.176) | 1.4868 | 1.4868 | 4.6876 | 4.6876 |
| (−0.002, 0.261, −0.464) | 1.4831 | 1.4831 | 4.6862 | 4.6862 |
| (0.013, 0.222, −0.474) | 1.4841 | 1.4840 | 4.6856 | 4.6855 |
| (0.008, 0.321, 0.405) | 1.4823 | 1.4823 | 4.6883 | 4.6882 |
| (0.034, 0.193, 0.324) | 1.4868 | 1.4868 | 4.6884 | 4.6882 |
| (−0.002, −0.489, 0.035) | 1.4807 | 1.4807 | 4.6902 | 4.6902 |
| (0.013, 0.472, 0.026) | 1.4812 | 1.4812 | 4.6908 | 4.6908 |
| (0.008, −0.429, −0.095) | 1.4811 | 1.4811 | 4.6899 | 4.6900 |
| (0.034, 0.443, −0.176) | 1.4838 | 1.4838 | 4.6947 | 4.6947 |
| (0.498, 0.011, 0.035) | 2.0429 | 2.0429 | 5.5835 | 5.5835 |
| (−0.487, −0.028, 0.026) | 2.0407 | 2.0407 | 5.5716 | 5.5718 |
| (−0.492, 0.071, −0.095) | 2.0423 | 2.0423 | 5.5793 | 5.5794 |
| (−0.466, −0.057, −0.176) | 2.0278 | 2.0278 | 5.5136 | 5.5097 |
| (0.498, 0.261, 0.035) | 2.0448 | 2.0448 | 5.5860 | 5.5859 |
| (−0.487, 0.222, 0.026) | 2.0422 | 2.0422 | 5.5735 | 5.5735 |
| (−0.492, 0.321, −0.095) | 2.0448 | 2.0448 | 5.5824 | 5.5824 |
| (−0.466, 0.193, −0.176) | 2.0290 | 2.0290 | 5.5146 | 5.5107 |
| (0.498, 0.261, −0.464) | 2.0449 | 2.0449 | 5.5860 | 5.5860 |
| (−0.487, 0.222, −0.474) | 2.0422 | 2.0422 | 5.5735 | 5.5736 |
| (−0.492, 0.321, 0.405) | 2.0448 | 2.0448 | 5.5825 | 5.5825 |
| (−0.466, 0.193, 0.324) | 2.0289 | 2.0289 | 5.5147 | 5.5107 |
| (0.498, −0.489, 0.035) | 2.0467 | 2.0466 | 5.5882 | 5.5882 |
| (−0.487, 0.472, 0.026) | 2.0444 | 2.0444 | 5.5763 | 5.5761 |
| (−0.492, −0.429, −0.095) | 2.0457 | 2.0457 | 5.5836 | 5.5835 |
| (−0.466, 0.443, −0.176) | 2.0314 | 2.0314 | 5.5163 | 5.5127 |
| (0.498, −0.489, −0.464) | 2.0467 | 2.0467 | 5.5882 | 5.5882 |
| (−0.487, 0.472, −0.474) | 2.0445 | 2.0445 | 5.5763 | 5.5761 |
| (−0.492, −0.429, 0.405) | 2.0458 | 2.0457 | 5.5836 | 5.5835 |
| (−0.466, 0.443, 0.324) | 2.0314 | 2.0315 | 5.5164 | 5.5127 |

Over all the bands, weighted by how near each level is to its edge, the root mean square miss is 0.1 meV. The series doesn't overshoot the calculated edges.

### Valleys and band edges

A valley is a minimum of a band's distance from the gap. Minima with a barrier of under 15 meV between them count as one valley, which is placed at a point of symmetry if it holds one, and its depth is that of its lowest point. These lie within 0.3 eV of their edge. Copies are those that symmetry makes, less any that are joined in that way, and more copies or bands hold more carriers at the same energy.

| Carriers | k | Depth (eV) | Copies | Bands |
| --- | --- | --- | --- | --- |
| holes | (0.5, 0.5, 0.5) | 0.000 | 1 | 1 |
| holes | (0.5, 0.5, 0) | 0.207 | 1 | 1 |
| electrons | (0, 0, 0) | 0.000 | 1 | 1 |
| electrons | (0, 0, 0.5) | 0.118 | 1 | 1 |

The highest valence band is 0.57 eV wide among the calculated points, and the lowest conduction band 0.91 eV.

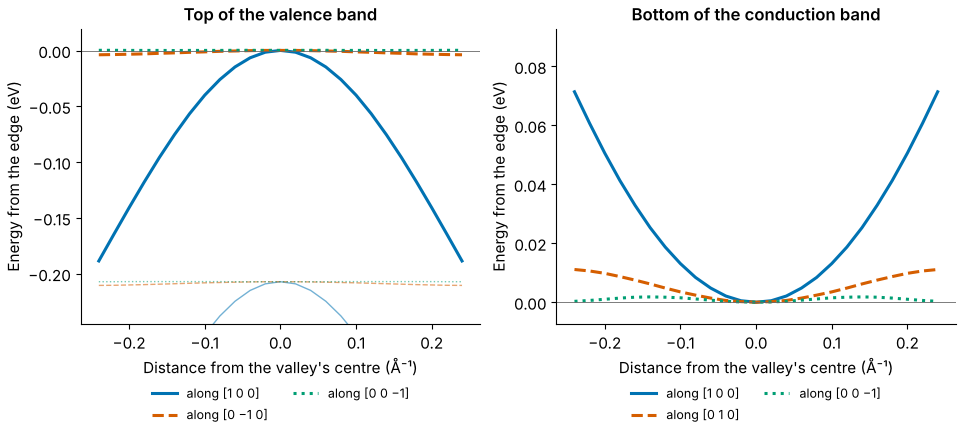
The interpolated bands of KRb3Ca6Au2F18 (S20) near each edge, in r²SCAN, along the three principal axes of that side's conductivity. Thick lines are the band at the edge, and thin ones any of the next three that come into view. The two panels have their own scales.

The band at the holes' edge, in eV from that edge, through k = (0.5, 0.5, 0.5):

| Distance (Å⁻¹) | Along [1 0 0] | Along [0 −1 0] | Along [0 0 −1] |
| --- | --- | --- | --- |
| −0.24 | −0.1886 | −0.0038 | 0.0002 |
| −0.22 | −0.1646 | −0.0036 | 0.0002 |
| −0.20 | −0.1409 | −0.0033 | 0.0001 |
| −0.18 | −0.1179 | −0.0030 | 0.0001 |
| −0.16 | −0.0959 | −0.0025 | 0.0001 |
| −0.14 | −0.0754 | −0.0021 | 0.0000 |
| −0.12 | −0.0566 | −0.0016 | 0.0001 |
| −0.10 | −0.0400 | −0.0012 | 0.0001 |
| −0.08 | −0.0260 | −0.0007 | 0.0001 |
| −0.06 | −0.0147 | −0.0004 | 0.0002 |
| −0.04 | −0.0065 | −0.0001 | 0.0002 |
| −0.02 | −0.0015 | 0.0001 | 0.0001 |
| 0.00 | 0.0001 | 0.0001 | 0.0001 |
| 0.02 | −0.0015 | 0.0001 | 0.0001 |
| 0.04 | −0.0065 | −0.0001 | 0.0002 |
| 0.06 | −0.0147 | −0.0004 | 0.0002 |
| 0.08 | −0.0260 | −0.0007 | 0.0001 |
| 0.10 | −0.0400 | −0.0012 | 0.0001 |
| 0.12 | −0.0566 | −0.0016 | 0.0001 |
| 0.14 | −0.0754 | −0.0021 | 0.0000 |
| 0.16 | −0.0959 | −0.0025 | 0.0001 |
| 0.18 | −0.1179 | −0.0030 | 0.0001 |
| 0.20 | −0.1409 | −0.0033 | 0.0001 |
| 0.22 | −0.1646 | −0.0036 | 0.0002 |
| 0.24 | −0.1886 | −0.0038 | 0.0002 |

Its rise is its mean move away from the gap at ±0.04 Å⁻¹, and a parabola has m/mₑ = 3.81 eV Å² × k² over that rise. These masses are the fitted series' at this one point, and the next section's average over all the warm carriers.

| Along | Rise (meV) | Mass (mₑ) |
| --- | --- | --- |
| [1 0 0] | 6.60 | 0.92 |
| [0 −1 0] | 0.20 | flat |
| [0 0 −1] | −0.10 | flat |

The band at the electrons' edge, in eV from that edge, through k = (0, 0, 0):

| Distance (Å⁻¹) | Along [1 0 0] | Along [0 1 0] | Along [0 0 −1] |
| --- | --- | --- | --- |
| −0.24 | 0.0714 | 0.0111 | 0.0003 |
| −0.22 | 0.0607 | 0.0106 | 0.0006 |
| −0.20 | 0.0506 | 0.0098 | 0.0010 |
| −0.18 | 0.0413 | 0.0087 | 0.0014 |
| −0.16 | 0.0329 | 0.0075 | 0.0017 |
| −0.14 | 0.0253 | 0.0062 | 0.0018 |
| −0.12 | 0.0187 | 0.0048 | 0.0017 |
| −0.10 | 0.0131 | 0.0035 | 0.0015 |
| −0.08 | 0.0084 | 0.0024 | 0.0011 |
| −0.06 | 0.0048 | 0.0014 | 0.0007 |
| −0.04 | 0.0021 | 0.0006 | 0.0003 |
| −0.02 | 0.0005 | 0.0002 | 0.0001 |
| 0.00 | 0.0000 | 0.0000 | 0.0000 |
| 0.02 | 0.0005 | 0.0002 | 0.0001 |
| 0.04 | 0.0021 | 0.0006 | 0.0003 |
| 0.06 | 0.0048 | 0.0014 | 0.0007 |
| 0.08 | 0.0084 | 0.0024 | 0.0011 |
| 0.10 | 0.0131 | 0.0035 | 0.0015 |
| 0.12 | 0.0187 | 0.0048 | 0.0017 |
| 0.14 | 0.0253 | 0.0062 | 0.0018 |
| 0.16 | 0.0329 | 0.0075 | 0.0017 |
| 0.18 | 0.0413 | 0.0087 | 0.0014 |
| 0.20 | 0.0506 | 0.0098 | 0.0010 |
| 0.22 | 0.0607 | 0.0106 | 0.0006 |
| 0.24 | 0.0714 | 0.0111 | 0.0003 |

Its rises and masses are found in the same way.

| Along | Rise (meV) | Mass (mₑ) |
| --- | --- | --- |
| [1 0 0] | 2.10 | 2.9 |
| [0 1 0] | 0.60 | 10 |
| [0 0 −1] | 0.30 | 20 |

### Effective masses

The mass that counts for conduction averages over every valley and band that the carriers occupy. With one time τ between collisions, σ = ne²τ/m, so the calculated σ/τ and n give the tensor 1/m without any knowledge of τ.

For holes at 300 K, BoltzTraP2 returned these densities and conductivities, with σ/τ in 10¹⁶ S/(m s):

| Fermi level into the band (eV) | Holes per cm³ | xx | xy | xz | yy | yz | zz |
| --- | --- | --- | --- | --- | --- | --- | --- |
| −0.240 | 1.43×10¹⁶ | 0.0001 | 0.0000 | 0.0000 | 0.0408 | 0.0000 | 0.0000 |
| −0.220 | 3.10×10¹⁶ | 0.0001 | 0.0000 | 0.0000 | 0.0885 | 0.0000 | 0.0000 |
| −0.200 | 6.73×10¹⁶ | 0.0003 | 0.0000 | 0.0000 | 0.1917 | 0.0000 | 0.0000 |
| −0.180 | 1.46×10¹⁷ | 0.0006 | 0.0000 | 0.0000 | 0.4154 | 0.0000 | 0.0000 |
| −0.160 | 3.16×10¹⁷ | 0.0012 | 0.0000 | 0.0000 | 0.8998 | 0.0000 | 0.0000 |
| −0.140 | 6.83×10¹⁷ | 0.0027 | 0.0000 | 0.0000 | 1.9472 | 0.0000 | 0.0000 |
| −0.120 | 1.48×10¹⁸ | 0.0057 | 0.0000 | 0.0000 | 4.2059 | 0.0000 | 0.0000 |
| −0.100 | 3.18×10¹⁸ | 0.0123 | 0.0000 | 0.0000 | 9.0479 | 0.0000 | 0.0000 |
| −0.080 | 6.78×10¹⁸ | 0.0258 | 0.0000 | 0.0000 | 19.2964 | 0.0000 | 0.0001 |
| −0.060 | 1.42×10¹⁹ | 0.0524 | 0.0000 | 0.0000 | 40.4249 | 0.0000 | 0.0002 |
| −0.040 | 2.89×10¹⁹ | 0.0998 | 0.0000 | 0.0001 | 81.7611 | 0.0000 | 0.0003 |
| −0.020 | 5.52×10¹⁹ | 0.1696 | 0.0000 | 0.0001 | 155.2540 | 0.0000 | 0.0005 |
| 0.000 | 9.62×10¹⁹ | 0.2441 | 0.0000 | 0.0002 | 267.5450 | 0.0000 | 0.0007 |

Between those rows, the 1.0×10¹⁷ holes per cm³ of a net doping of 10¹⁷ have this σ/τ, in the same unit:

```
    0.0004     0.0000     0.0000
    0.0000     0.2850     0.0000
    0.0000     0.0000     0.0000
```

Dividing by ne²/mₑ = 0.2818, also in that unit, gives 1/m in 1/mₑ:

```
    0.001     0.000     0.000
    0.000     1.011     0.000
    0.000     0.000     0.000
```

Its principal masses are 0.99 along [−1 0 0], over 30 along [0 −1 0] and over 30 along [0 0 −1]. The conductivity mass of grains side by side is their harmonic mean, 2.96 mₑ. The Fermi level lies 0.190 eV from the edge, inside the gap, where one parabolic band of free electrons would hold 1.63×10¹⁶ per cm³. The density-of-states mass is therefore (1.00×10¹⁷/1.63×10¹⁶)^(2/3) = 3.35 mₑ.

With four different tenths of the k-points left out of the fit, though never the two at the edges, the conductivity mass is 2.963, 2.963, 2.963 and 2.964. Its largest change, 9.0×10⁻⁴ mₑ, is taken as the error from the sampling.

For electrons at 300 K, BoltzTraP2 returned these densities and conductivities, with σ/τ in 10¹⁶ S/(m s):

| Fermi level into the band (eV) | Electrons per cm³ | xx | xy | xz | yy | yz | zz |
| --- | --- | --- | --- | --- | --- | --- | --- |
| −0.260 | 1.02×10¹⁶ | 0.0003 | 0.0000 | 0.0000 | 0.0091 | 0.0000 | 0.0000 |
| −0.240 | 2.21×10¹⁶ | 0.0006 | 0.0000 | 0.0000 | 0.0198 | 0.0000 | 0.0000 |
| −0.220 | 4.80×10¹⁶ | 0.0014 | 0.0000 | 0.0000 | 0.0429 | 0.0000 | 0.0001 |
| −0.200 | 1.04×10¹⁷ | 0.0030 | 0.0000 | 0.0000 | 0.0929 | 0.0000 | 0.0001 |
| −0.180 | 2.25×10¹⁷ | 0.0064 | 0.0000 | 0.0000 | 0.2014 | 0.0000 | 0.0003 |
| −0.160 | 4.88×10¹⁷ | 0.0139 | 0.0000 | 0.0000 | 0.4362 | 0.0000 | 0.0007 |
| −0.140 | 1.06×10¹⁸ | 0.0300 | 0.0000 | 0.0000 | 0.9442 | 0.0000 | 0.0015 |
| −0.120 | 2.28×10¹⁸ | 0.0647 | 0.0000 | −0.0001 | 2.0406 | 0.0000 | 0.0031 |
| −0.100 | 4.92×10¹⁸ | 0.1384 | 0.0000 | −0.0001 | 4.3947 | 0.0000 | 0.0067 |
| −0.080 | 1.05×10¹⁹ | 0.2920 | 0.0000 | −0.0003 | 9.3947 | 0.0000 | 0.0140 |
| −0.060 | 2.22×10¹⁹ | 0.5981 | 0.0000 | −0.0006 | 19.7773 | 0.0000 | 0.0285 |
| −0.040 | 4.54×10¹⁹ | 1.1554 | 0.0000 | −0.0011 | 40.3835 | 0.0000 | 0.0540 |
| −0.020 | 8.80×10¹⁹ | 2.0107 | 0.0000 | −0.0018 | 77.9958 | 0.0000 | 0.0909 |

Between those rows, the 1.0×10¹⁷ electrons per cm³ of a net doping of 10¹⁷ have this σ/τ, in the same unit:

```
    0.002846     0.000000    -0.000003
    0.000000     0.089367     0.000000
   -0.000003     0.000000     0.000138
```

Dividing by ne²/mₑ = 0.2818, also in that unit, gives 1/m in 1/mₑ:

```
    0.01010     0.00000    -0.00001
    0.00000     0.31714     0.00000
   -0.00001     0.00000     0.00049
```

Its principal masses are 3.2 along [−1 0 0], over 30 along [0 −1 0] and over 30 along [0 0 −1]. The conductivity mass of grains side by side is their harmonic mean, 9.15 mₑ. The Fermi level lies 0.201 eV from the edge, inside the gap, where one parabolic band of free electrons would hold 1.05×10¹⁶ per cm³. The density-of-states mass is therefore (1.00×10¹⁷/1.05×10¹⁶)^(2/3) = 4.48 mₑ.

With four different tenths of the k-points left out of the fit, though never the two at the edges, the conductivity mass is 9.147, 9.156, 9.172 and 9.146. Its largest change, 0.018 mₑ, is taken as the error from the sampling. BoltzTraP2's four fits and sums, for both carriers, took 6 s on 4 CPUs (AMD EPYC).

Hotter carriers reach further from the edge, where a band is no longer a parabola and other valleys begin:

| Carriers | T (K) | Lightest | Middle | Heaviest | Conductivity mass | Density-of-states mass |
| --- | --- | --- | --- | --- | --- | --- |
| holes | 300 | 0.989 | over 30 | over 30 | 2.96 | 3.35 |
| holes | 600 | 1.09 | over 30 | over 30 | 3.27 | 2.23 |
| holes | 900 | 1.21 | over 30 | over 30 | 3.63 | 1.80 |
| electrons | 300 | 3.15 | over 30 | over 30 | 9.15 | 4.48 |
| electrons | 600 | 3.37 | over 30 | over 30 | 9.92 | 3.27 |
| electrons | 900 | 3.51 | over 30 | over 30 | 10.4 | 2.77 |

### The undoped crystal

A band holds carriers as N = 2(m kT/2πħ²)^(3/2) levels at its edge would, with m the density-of-states mass above. Heat then excites nᵢ = √(N_c N_v) exp(−E_g/2kT) of each kind. The gap is 2.632 + 3.403 = 6.035 eV, with the correction from the dielectric-dependent hybrid of r²SCAN, and is kept at its value for atoms at rest. Hybrids differ in how much exact exchange they mix in, and so in the gap. In the calculation of this polymorph's optics, HSE06 widens it by 3.615 − 2.667 = 0.948 eV. That would multiply nᵢ at 300 K by exp((3.403 − 0.948) eV/2kT), which is about 4.2×10²⁰, and shows how uncertain nᵢ is.

| T (K) | N_c (per cm³) | N_v (per cm³) | E_g/2kT | nᵢ (per cm³) | Fermi level above the valence top (eV) |
| --- | --- | --- | --- | --- | --- |
| 300 | 2.38×10²⁰ | 1.54×10²⁰ | 116.73 | 3.88×10⁻³¹ | 3.012 |
| 600 | 4.19×10²⁰ | 2.36×10²⁰ | 58.36 | 1.41×10⁻⁵ | 3.003 |
| 900 | 6.00×10²⁰ | 3.16×10²⁰ | 38.91 | 5510 | 2.993 |

### Limits

A mass's error bar is its largest change when a tenth of the k-points is left out of the fit. That covers the sampling alone, and not the functional or the model. Along [0 −1 0] and [0 0 −1] the holes' mass is over 3, so their motion that way would be by hopping, and band transport's values along it aren't to be believed. Spin–orbit coupling is left out of S20, though heavy elements make up much of a band edge in the run that relaxed the cell, so that side's mass is uncertain. No Boltzmann mobility is given for holes. It would need the static permittivity and the elastic constants of this cell from DFT. No Boltzmann mobility is given for electrons. The electrons' conductivity mass is over 3 electron masses, so they would go only about an atomic spacing between collisions, and band transport doesn't describe them. Whether the crystal can be doped is a question for its defects.

## Thermoelectric transport in KRb3Ca6Au2F18 (S20)

The bands are VASP's, in r²SCAN, with a Hubbard U where the polymorph has one.

The values are those of state S20, which stands for the polymorph. The bands, and any rates of scattering, are those of the calculation of the carriers.

### From the bands alone

The Seebeck coefficient S is the mean entropy that a carrier takes with it, over its charge. It depends on how the time between collisions changes with energy, and not on its size, so with few carriers, all of one kind, the bands nearly settle it. Rigid bands are filled to each doping. Two simple models show how much it hangs on the scattering: one time for all carriers, and a rate in proportion to the density of states, as sound waves give. σ/τ is the conductivity for each second of that one time. A mean S is tr(σS)/tr σ, in which each direction counts by its conductivity, so off-diagonal terms can put it outside the three entries shown. The second model's rate can turn the sign of S, which is that model's doing and no prediction. Where heat excites about as many carriers as the doping gives, electrons and holes cancel in S, which then hangs on the gap and on the ratio of their times.

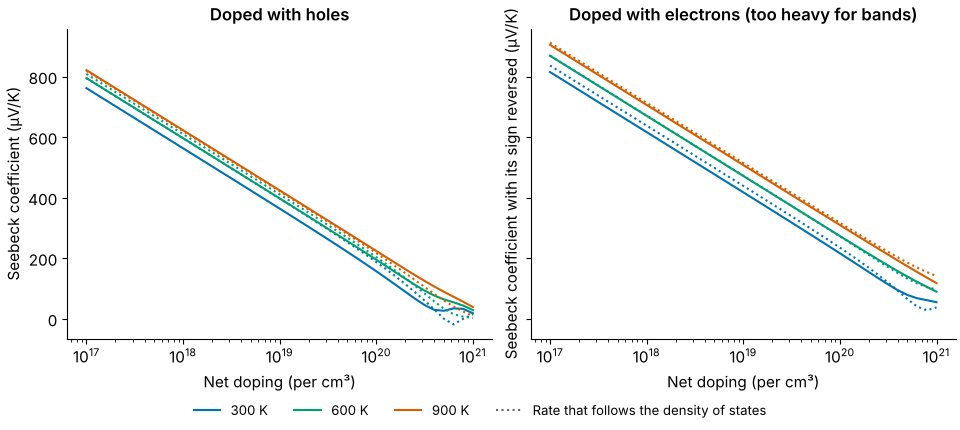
The Seebeck coefficient of KRb3Ca6Au2F18 (S20) from its bands alone, for grains side by side. Solid lines give every carrier the same time between collisions, and dotted ones a rate of scattering in proportion to the density of states. Where the carriers are too heavy for bands, the values are only formal.

With holes, BoltzTraP2's sums give the following, with S in μV/K:

| T (K) | Net doping per cm³ | Fermi level into the band (eV) | S xx | S yy | S zz | Mean S | Mean S in the second model | σ/τ (S/(m s)) |
| --- | --- | --- | --- | --- | --- | --- | --- | --- |
| 300 | 10¹⁷ | −0.190 | +684 | +762 | +675 | +762 | +795 | 9.51×10¹⁴ |
| 300 | 3×10¹⁷ | −0.161 | +590 | +667 | +580 | +667 | +700 | 2.85×10¹⁵ |
| 300 | 10¹⁸ | −0.130 | +486 | +563 | +476 | +563 | +596 | 9.51×10¹⁵ |
| 300 | 3×10¹⁸ | −0.102 | +391 | +468 | +381 | +468 | +502 | 2.85×10¹⁶ |
| 300 | 10¹⁹ | −0.070 | +286 | +364 | +276 | +364 | +397 | 9.49×10¹⁶ |
| 300 | 3×10¹⁹ | −0.039 | +188 | +267 | +176 | +267 | +300 | 2.83×10¹⁷ |
| 300 | 10²⁰ | +0.002 | +74 | +157 | +55 | +157 | +187 | 9.27×10¹⁷ |
| 300 | 3×10²⁰ | +0.073 | −15 | +50 | −91 | +50 | +67 | 2.51×10¹⁸ |
| 300 | 10²¹ | +0.277 | −12 | +18 | −19 | +18 | +15 | 5.90×10¹⁸ |
| 600 | 10¹⁷ | −0.401 | +725 | +795 | +708 | +795 | +809 | 8.62×10¹⁴ |
| 600 | 3×10¹⁷ | −0.345 | +631 | +700 | +613 | +700 | +714 | 2.59×10¹⁵ |
| 600 | 10¹⁸ | −0.282 | +527 | +596 | +509 | +596 | +610 | 8.62×10¹⁵ |
| 600 | 3×10¹⁸ | −0.225 | +432 | +502 | +414 | +502 | +515 | 2.58×10¹⁶ |
| 600 | 10¹⁹ | −0.162 | +328 | +398 | +310 | +398 | +411 | 8.59×10¹⁶ |
| 600 | 3×10¹⁹ | −0.102 | +232 | +302 | +212 | +302 | +314 | 2.56×10¹⁷ |
| 600 | 10²⁰ | −0.029 | +125 | +195 | +101 | +195 | +204 | 8.34×10¹⁷ |
| 600 | 3×10²⁰ | +0.068 | +40 | +97 | +14 | +97 | +90 | 2.28×10¹⁸ |
| 600 | 10²¹ | +0.275 | +1 | +28 | −4 | +28 | +3 | 5.41×10¹⁸ |
| 900 | 10¹⁷ | −0.625 | +759 | +821 | +742 | +821 | +818 | 7.76×10¹⁴ |
| 900 | 3×10¹⁷ | −0.540 | +665 | +727 | +647 | +727 | +724 | 2.33×10¹⁵ |
| 900 | 10¹⁸ | −0.446 | +561 | +623 | +544 | +623 | +620 | 7.76×10¹⁵ |
| 900 | 3×10¹⁸ | −0.361 | +466 | +528 | +449 | +528 | +525 | 2.33×10¹⁶ |
| 900 | 10¹⁹ | −0.266 | +362 | +424 | +345 | +424 | +421 | 7.74×10¹⁶ |
| 900 | 3×10¹⁹ | −0.178 | +267 | +329 | +250 | +329 | +325 | 2.31×10¹⁷ |
| 900 | 10²⁰ | −0.073 | +164 | +224 | +145 | +224 | +217 | 7.49×10¹⁷ |
| 900 | 3×10²⁰ | +0.047 | +78 | +129 | +65 | +129 | +110 | 2.07×10¹⁸ |
| 900 | 10²¹ | +0.265 | +14 | +39 | +7 | +39 | +10 | 4.90×10¹⁸ |

With four different tenths of the k-points left out of the fit, the mean S at 300 K and 10¹⁹ holes per cm³ is +363.9, +363.9, +363.9 and +363.9.

With electrons, which are too heavy for band transport, so that these are formal values, BoltzTraP2's sums give the following, with S in μV/K:

| T (K) | Net doping per cm³ | Fermi level into the band (eV) | S xx | S yy | S zz | Mean S | Mean S in the second model | σ/τ (S/(m s)) |
| --- | --- | --- | --- | --- | --- | --- | --- | --- |
| 300 | 10¹⁷ | −0.201 | −736 | −818 | −717 | −815 | −836 | 3.08×10¹⁴ |
| 300 | 3×10¹⁷ | −0.173 | −641 | −723 | −622 | −720 | −742 | 9.23×10¹⁴ |
| 300 | 10¹⁸ | −0.141 | −537 | −619 | −518 | −616 | −638 | 3.08×10¹⁵ |
| 300 | 3×10¹⁸ | −0.113 | −442 | −524 | −423 | −522 | −543 | 9.23×10¹⁵ |
| 300 | 10¹⁹ | −0.081 | −338 | −420 | −319 | −418 | −439 | 3.07×10¹⁶ |
| 300 | 3×10¹⁹ | −0.052 | −242 | −325 | −222 | −322 | −343 | 9.19×10¹⁶ |
| 300 | 10²⁰ | −0.016 | −134 | −218 | −112 | −216 | −235 | 3.03×10¹⁷ |
| 300 | 3×10²⁰ | +0.029 | −40 | −119 | −7 | −118 | −125 | 8.75×10¹⁷ |
| 300 | 10²¹ | +0.135 | −17 | −55 | +6 | −55 | −38 | 2.60×10¹⁸ |
| 600 | 10¹⁷ | −0.431 | −794 | −870 | −769 | −869 | −869 | 2.84×10¹⁴ |
| 600 | 3×10¹⁷ | −0.374 | −700 | −775 | −675 | −774 | −775 | 8.52×10¹⁴ |
| 600 | 10¹⁸ | −0.312 | −596 | −672 | −571 | −670 | −671 | 2.84×10¹⁵ |
| 600 | 3×10¹⁸ | −0.255 | −501 | −577 | −476 | −576 | −576 | 8.52×10¹⁵ |
| 600 | 10¹⁹ | −0.192 | −397 | −473 | −372 | −472 | −472 | 2.84×10¹⁶ |
| 600 | 3×10¹⁹ | −0.134 | −303 | −378 | −277 | −377 | −377 | 8.49×10¹⁶ |
| 600 | 10²⁰ | −0.067 | −200 | −275 | −172 | −273 | −272 | 2.81×10¹⁷ |
| 600 | 3×10²⁰ | +0.006 | −110 | −181 | −78 | −180 | −175 | 8.23×10¹⁷ |
| 600 | 10²¹ | +0.129 | −14 | −90 | +22 | −90 | −97 | 2.56×10¹⁸ |
| 900 | 10¹⁷ | −0.675 | −828 | −906 | −800 | −905 | −912 | 2.71×10¹⁴ |
| 900 | 3×10¹⁷ | −0.589 | −733 | −811 | −706 | −810 | −817 | 8.13×10¹⁴ |
| 900 | 10¹⁸ | −0.496 | −630 | −707 | −602 | −706 | −713 | 2.71×10¹⁵ |
| 900 | 3×10¹⁸ | −0.411 | −535 | −612 | −507 | −611 | −619 | 8.13×10¹⁵ |
| 900 | 10¹⁹ | −0.317 | −431 | −509 | −403 | −508 | −515 | 2.71×10¹⁶ |
| 900 | 3×10¹⁹ | −0.230 | −337 | −414 | −308 | −413 | −420 | 8.11×10¹⁶ |
| 900 | 10²⁰ | −0.132 | −233 | −310 | −203 | −310 | −317 | 2.69×10¹⁷ |
| 900 | 3×10²⁰ | −0.031 | −139 | −217 | −106 | −216 | −225 | 7.95×10¹⁷ |
| 900 | 10²¹ | +0.121 | −34 | −118 | +15 | −118 | −141 | 2.54×10¹⁸ |

With four different tenths of the k-points left out of the fit, the mean S at 300 K and 10¹⁹ electrons per cm³ is −417.6, −417.8, −418.0 and −417.6.

### Limits

The error bar on a Seebeck coefficient from the bands alone is its largest change when a tenth of the k-points is left out of the fit. That covers the sampling alone, and not the functional or the model. Along [0 −1 0] and [0 0 −1] the holes' mass is over 3, so their motion that way would be by hopping, and band transport's values along it aren't to be believed. Spin–orbit coupling is left out of S20, though heavy elements make up much of a band edge in the run that relaxed the cell, so that side's mass is uncertain. No power factor is given for holes. It would need the static permittivity and the elastic constants of this cell from DFT. No power factor is given for electrons. The electrons' conductivity mass is over 3 electron masses, so they would go only about an atomic spacing between collisions, and band transport doesn't describe them. The electrons are so heavy that they may hop, and the Seebeck coefficient of a band then doesn't apply. The bands are taken as rigid, and as they are at 0 K. Whether the crystal can be doped so far, or survives these temperatures, isn't decided here.
